# Simulated properties of La2CeZn3Pb3Br21, polymorph S445

The nominal charges in La2CeZn3Pb3Br21 are La +3, Ce +3, Zn +2, Pb +2 and Br -1. A structure search gave the polymorphs and their orderings their names. “The learned potential” is the interatomic potential of that search. Our DFT code, like VASP, is a plane-wave DFT code. r²SCAN+EpsX is a hybrid whose share of exact exchange is set by the crystal's calculated ε∞. These logs supplement a report on the compound, whose other calculations supply the inputs that aren't derived here.

S445, an ordered state, as relaxed in r²SCAN+rVV10 with no U, in fractional coordinates:
P1; a 10.279, b 12.866, c 15.743, α 113.5, β 103.1, γ 94.4
La 0.268 0.843 0.693
La 0.588 0.841 0.366
La 0.739 0.831 0.719
La 0.261 0.176 0.274
Ce 0.932 0.846 0.028
Ce 0.403 0.844 0.057
Zn 0.003 0.481 0.080
Zn 0.063 0.511 0.355
Zn 0.327 0.478 0.736
Zn 0.609 0.485 0.970
Zn 0.657 0.525 0.254
Zn 0.920 0.487 0.640
Pb 0.081 0.866 0.392
Pb 0.588 0.151 0.946
Pb 0.730 0.180 0.313
Pb 0.914 0.175 0.623
Pb 0.087 0.189 0.971
Pb 0.408 0.179 0.630
Br 0.298 0.115 0.863
Br 0.615 0.308 0.842
Br 0.539 0.414 0.079
Br 0.543 0.115 0.115
Br 0.820 0.418 0.305
Br 0.066 0.690 0.494
Br 0.368 0.857 0.459
Br 0.123 0.593 0.251
Br 0.531 0.995 0.724
Br 0.464 0.001 0.272
Br 0.843 0.592 0.029
Br 0.879 0.309 0.069
Br 0.788 0.699 0.270
Br 0.113 0.862 0.207
Br 0.621 0.116 0.527
Br 0.946 0.318 0.505
Br 0.874 0.406 0.744
Br 0.879 0.114 0.778
Br 0.143 0.418 0.975
Br 0.414 0.699 0.161
Br 0.697 0.855 0.108
Br 0.455 0.592 0.913
Br 0.841 0.999 0.382
Br 0.815 0.996 0.937
Br 0.168 0.593 0.698
Br 0.216 0.310 0.741
Br 0.130 0.698 0.954
Br 0.441 0.860 0.881
Br 0.961 0.114 0.199
Br 0.273 0.316 0.170
Br 0.208 0.405 0.411
Br 0.214 0.122 0.440
Br 0.476 0.409 0.640
Br 0.755 0.692 0.836
Br 0.041 0.858 0.782
Br 0.781 0.595 0.582
Br 0.192 0.001 0.056
Br 0.144 0.999 0.609
Br 0.514 0.597 0.353
Br 0.536 0.315 0.390
Br 0.457 0.689 0.621
Br 0.775 0.861 0.547
La has 7 or 8 Br at 2.90–3.48 Å; Ce has 8 Br at 2.91–3.37 Å; Zn has 4 Br at 2.35–2.57 Å; Pb has 7 or 8 Br at 2.88–3.46 Å.
By those neighbours, the La polyhedra share corners and edges with one another and form chains; the Ce polyhedra share corners and edges with one another and form chains; the Zn polyhedra share corners with one another and form isolated groups; the Pb polyhedra share corners and edges with one another and form sheets. All the bonds between cations and anions together form a three-dimensional network.

A calculation below may use another cell or other axes, or relax the structure again.

## Magnetism of La2CeZn3Pb3Br21, polymorph S445

These runs look for the magnetic ground state. They fix a Hubbard U, try several fillings of the open shells, and go on to compare spin orders where there are any to compare.

Starting structure, polymorph S445 (a further ordering), as r²SCAN+rVV10 relaxed it
atoms  volume (Å³ an atom)
60     30.530

Our DFT code, linear response in r²SCAN+U, polymorph S445, in a first state, with U in = Ce 4.0 eV, cell repeated 1×1×1
Crystal: 60 atoms, lattice volume = 1831.815 Å³
Ce (atom 52 and its equivalents): n₀ = 1.1203, χ₀ = -0.0419 eV⁻¹, χ = -0.0366 eV⁻¹, U = 3.462 eV
Ce (atom 53 and its equivalents): n₀ = 1.1240, χ₀ = -0.0444 eV⁻¹, χ = -0.0383 eV⁻¹, U = 3.571 eV

Our DFT code, linear response in r²SCAN+U, polymorph S445, in the lowest state of the search below, with U in = Ce 3.52 eV, cell repeated 1×1×1
Crystal: 60 atoms, lattice volume = 1831.815 Å³
Ce (atom 52 and its equivalents): n₀ = 1.1295, χ₀ = -0.0470 eV⁻¹, χ = -0.0402 eV⁻¹, U = 3.612 eV
Ce (atom 53 and its equivalents): n₀ = 1.1335, χ₀ = -0.0497 eV⁻¹, χ = -0.0420 eV⁻¹, U = 3.714 eV

U by element, polymorph S445. The U used comes from the state before the last search, as the mean over that element's sites, and the last column is how far it moves when recalculated in that search's lowest state
element  U used (eV)  from             change (eV)
Ce       3.52         linear response  0.14

Occupation-matrix control in r²SCAN+U, polymorph S445, Ce with 1 electrons: 11 of 11 starts converged (its two orbital bases give 11 distinct high-spin fillings), and the lowest 10 are listed.

start                above lowest (eV an ion)  gap (eV)  moments (μB)
↑ yz2, ↓ none        0.0000                    3.21      Ce +0.99,+0.99
↑ xz2, ↓ none        0.0123                    3.21      Ce +0.99,+0.99
↑ x(y2-z2), ↓ none   0.0134                    3.21      Ce +0.99,+0.99
↑ y(z2-x2), ↓ none   0.0261                    3.21      Ce +0.99,+0.99
↑ z(x2-y2), ↓ none   0.0306                    3.18      Ce +0.99,+0.99
↑ xyz, ↓ none        0.0348                    3.21      Ce +0.99,+0.99
↑ z3, ↓ none         0.1700                    2.94      Ce +0.99,+0.99
↑ x3, ↓ none         0.1793                    2.90      Ce +0.99,+0.98
↑ x(x2-3y2), ↓ none  0.1891                    2.89      Ce +0.99,+0.98
↑ y3, ↓ none         0.1897                    2.86      Ce +0.99,+0.98

The routes to the ground state at that U, polymorph S445. Each is named for its start, which the run is free to leave. The fillings tried have the nominal charge's count of electrons, or one within an electron of it. Where none of them beat the state that the search began with, an element's lowest filling is that state's
route                          E (eV)         gap (eV)  moments (μB)
lowest of all                  -247106.75746  3.214     Ce +0.99,-0.99
each element's lowest filling  -247106.75542  3.214     Ce +0.99,+0.99
Our code's search              -247106.75746  3.214     Ce +0.99,-0.99
U-ramping                      not converged            none

Unlike fillings after relaxation of the cell and atoms in r²SCAN+U+D4, polymorph S445. The spin orders are calculated on filling 2
state      atoms  volume (Å³ an atom)  space group  E (eV)         gap (eV)  moments (μB)
filling 1  60     31.048               P1           -247112.79613  3.168     Ce +0.99,+0.99
filling 2  60     31.05                P1           -247112.79628  3.17      Ce +0.99,+0.99

The primitive cell to which the supercells and wavevectors below refer, and its spins, polymorph S445
a =  10.3216   0.0297  -0.0342  (Å; length 10.322)
b =  -0.8944  12.9675   0.0072  (Å; length 12.998)
c =  -3.6800  -6.6758  13.9261  (Å; length 15.876)
element  fractional position   moment (μB)
Ce       0.9326 0.8568 0.0336  +0.99
Ce       0.9170 0.1620 0.6142  +0.99

Collinear spin orders in r²SCAN+U, polymorph S445, with the occupation matrices held (which in tests changed such energies by up to about a third): the lowest 14 of 19, each against parallel spins in its own supercell (rows of the matrix on the primitive cell)
supercell    spins  above parallel (meV a primitive cell)  gap (eV)
200/010/001  uddu   -0.005                                 3.17
101/010/002  uudd   -0.004                                 3.17
100/010/002  uudd   -0.004                                 3.17
100/010/001  ud     -0.004                                 3.17
110/020/001  uudd   -0.004                                 3.17
101/010/002  uuud   -0.003                                 3.17
100/020/001  uudd   -0.003                                 3.17
101/011/002  uuud   -0.003                                 3.17
100/010/002  uuud   -0.003                                 3.17
101/011/002  uddu   -0.003                                 3.17
100/011/002  uuud   -0.003                                 3.17
100/011/002  uddu   -0.003                                 3.17
101/011/002  uudd   0.001                                  3.17
110/020/001  uddu   0.001                                  3.17

The order that is called the lowest from here on, polymorph S445
uu in 100/010/001
It lies 0.005 meV a primitive cell above uddu in 200/010/001, and is taken because a near-tie goes to the earlier supercell in a fixed list, and to parallel spins.

Heisenberg fit, E = −Σ J s·s′ over pairs of unit spins within 13.58 Å, polymorph S445: 19 orders, rms energy 0.003 meV, rms miss of an order that is left out 0.001 meV
pair   distance (Å)  pairs a cell  J (meV)  error (meV)
Ce–Ce  8.49–8.49     1             -0.000   0.000
Ce–Ce  8.76–8.76     1             -0.000   0.000
Ce–Ce  9.00–9.00     1             -0.002   0.000
Ce–Ce  10.32–10.32   2             0.000    0.000
Ce–Ce  11.18–11.18   1             0.000    0.000
Ce–Ce  11.91–11.91   1             0.000    0.000
Ce–Ce  12.80–12.80   1             0.000    0.000
Ce–Ce  13.00–13.00   2             0.000    0.000

Our DFT code, HSE06, polymorph S445, the lowest order, run in supercell 100/010/001
Crystal: 60 atoms, lattice volume = 1862.992 Å³
Magnetization: 2.0000 μB (260.0000 up, 258.0000 down)
Absolute magnetization: 2.1586 μB (∫|ρ↑−ρ↓|, with the PAW one-centre terms)
E sigma→0 (E₀):  -246606.281237 eV

Our DFT code, HSE06, polymorph S445, a rival (ud in 100/010/001), run in supercell 100/010/001
Crystal: 60 atoms, lattice volume = 1862.992 Å³
Magnetization: 0.0000 μB (259.0000 up, 259.0000 down)
Absolute magnetization: 2.1576 μB (∫|ρ↑−ρ↓|, with the PAW one-centre terms)
E sigma→0 (E₀):  -246606.281240 eV

That rival above the lowest order, polymorph S445. It is the closest among the orders that fit one supercell with the lowest, kept their moments before the hybrid and differ from it in the fitted pairs' alignments. The hybrid's difference is rounded to a hundredth of a meV
functional  meV a primitive cell
r²SCAN+U    -0.004
HSE06       -0.000
other orders that lie below that rival in r²SCAN+U and weren't run in HSE06: 3, the nearest within 0.004 meV of the lowest

No Monte Carlo for polymorph S445, as the fit doesn't determine the couplings: the orders' rms energy is under a tenth of a meV
range of the orders' energies, a spin, over k_B (K): 0.0372

The lowest order after its own relaxation in r²SCAN+U+D4, polymorph S445
state         atoms  volume (Å³ an atom)  space group  E (eV)         gap (eV)  moments (μB)
lowest order  60     31.05                P1           -247112.79628  3.17      Ce +0.99,+0.99



Our DFT code, the run with spin–orbit coupling, polymorph S445. Fully relativistic potentials give this energy a zero of its own.
r²SCAN+U gives a shell that isn't half full too little orbital moment, in an f shell by several times, so its orbital and total moments here are unreliable
Magnetization: |M| = 1.9812 μB,  M = (+1.9812, +0.0000, +0.0000) μB
E sigma→0 (E₀):  -246662.234586 eV
--- Hubbard shell moments (per corrected site; Tr N in electrons; μ in μ_B) ---
  shell 0 (Ce): Tr N=1.1265  μ_S=(+0.9968, +0.0000, -0.0002)  μ_L=(-0.2079, +0.0064, -0.0032)  μ=(+0.7890, +0.0064, -0.0033)
  shell 1 (Ce): Tr N=1.1298  μ_S=(+1.0002, +0.0002, +0.0001)  μ_L=(-0.2012, +0.0018, -0.0021)  μ=(+0.7990, +0.0019, -0.0019)

Our DFT code, high-frequency dielectric tensor by linear response in HSE06, polymorph S445, and the hybrid's share of exact exchange
  4.116   -0.059    0.081
 -0.059    3.915    0.000
  0.082    0.000    4.043
3 / trace = 3 / 12.074 = 0.248
Our DFT code warned that the k-mesh looks too coarse for this response.

On the structure relaxed in r2SCAN+EpsX+D4, polymorph S445 (60 atoms, P1, 30.694 Å³ an atom). The gaps are between the points of a coarse k-mesh, and so are upper limits
method and order              E (eV)         gap (eV)  net moment (μB)  moments (μB)
r2SCAN+EpsX+D4, lowest order  -247069.42287  5.054     2.0              Ce +0.99,+0.99
HSE06+D4, lowest order        -246621.73376  4.059     2.0              Ce +0.99,+0.99

The lowest order's own cell after that relaxation, and its moments over 0.3 μB, polymorph S445
a =  10.2875   0.0231  -0.0282  (Å; length 10.288)
b =  -0.8996  12.9144   0.0091  (Å; length 12.946)
c =  -3.6558  -6.6433  13.8665  (Å; length 15.804)
element  fractional position   moment (μB)
Ce       0.9326 0.8571 0.0336  +0.99
Ce       0.9174 0.1626 0.6145  +0.99

### Limits

An order is the lowest only among the collinear ones that were tried, and on the one state of the open shells that they started from. Any temperature is for classical spins with fitted couplings. For an open f shell that isn't half filled, those leave out the shell's large anisotropy, and the temperature is no prediction.

## Thermal expansion and heat capacity of polymorph S445

The phonons here are calculated in the learned interatomic potential that was used for the structure search.

A harmonic crystal doesn't expand. A real one does because its frequencies change with strain, so that straining it can lower the phonons' free energy at the cost of some elastic energy. Two routes are taken. The first expands to first order about the static structure, which gives every direction. The second finds the least of the free energy over several volumes, which also gives the bulk modulus against temperature, but it keeps the static shape of the cell at each volume. Neither includes the change of frequency that the phonons' own amplitudes bring.

### Polymorph S445

The structure (P1, 60 atoms) was taken from DFT and relaxed again in the learned potential, since phonons need a structure at rest in the forces that are used. Its volume went from 30.447 to 29.934 Å³ per atom, a change of −1.7%, and the furthest that an atom moved within the cell was 0.049 Å. The conventional cell is then a = 10.217, b = 12.794 and c = 15.664 Å, with α = 113.4°, β = 103.2° and γ = 94.5°.

The force constants come from moving each of the 60 atoms of the primitive cell by ±0.02 Å along three axes, in a supercell of 300 atoms whose shortest repeat is 21.2 Å. On a mesh of 8×6×6 wave vectors, which avoids Γ, the frequencies reach 7.89 THz and average 3.10 THz. As interpolated, the lowest is imaginary, at 0.07i THz, and the 0.01% of the modes that are imaginary or under 0.1 THz are left out of every sum.

The softest interpolated modes were calculated again in supercells that hold their wave vectors, which are given in the conventional cell's reciprocal axes.

| q | Atoms in the supercell | Lowest mode as interpolated (THz) | Calculated directly (THz) |
| --- | --- | --- | --- |
| (−1/12, −1/12, −1/12) | 720 | 0.08i | 0.21 |
| (0, 0, 1/5) | 300 | 0.10i | 0.17 |

The mesh's modes are spread as follows, per atom of the crystal. Each mode is divided among the elements by their shares of its kinetic energy.

| Frequency (THz) | All | Zn | Br | La | Ce | Pb |
| --- | --- | --- | --- | --- | --- | --- |
| 0.00 to 0.26 | 0.0029 | 0.0002 | 0.0016 | 0.0003 | 0.0001 | 0.0007 |
| 0.26 to 0.53 | 0.0189 | 0.0011 | 0.0099 | 0.0020 | 0.0007 | 0.0051 |
| 0.53 to 0.79 | 0.0751 | 0.0035 | 0.0355 | 0.0071 | 0.0023 | 0.0267 |
| 0.79 to 1.05 | 0.1439 | 0.0100 | 0.0672 | 0.0081 | 0.0034 | 0.0551 |
| 1.05 to 1.32 | 0.1832 | 0.0171 | 0.1020 | 0.0113 | 0.0049 | 0.0479 |
| 1.32 to 1.58 | 0.2075 | 0.0170 | 0.1356 | 0.0130 | 0.0068 | 0.0351 |
| 1.58 to 1.84 | 0.2131 | 0.0139 | 0.1528 | 0.0127 | 0.0081 | 0.0256 |
| 1.84 to 2.11 | 0.2112 | 0.0148 | 0.1598 | 0.0117 | 0.0067 | 0.0182 |
| 2.11 to 2.37 | 0.1958 | 0.0148 | 0.1515 | 0.0107 | 0.0056 | 0.0132 |
| 2.37 to 2.63 | 0.1833 | 0.0149 | 0.1432 | 0.0080 | 0.0041 | 0.0132 |
| 2.63 to 2.89 | 0.1661 | 0.0103 | 0.1313 | 0.0070 | 0.0032 | 0.0143 |
| 2.89 to 3.16 | 0.1380 | 0.0079 | 0.1085 | 0.0059 | 0.0040 | 0.0117 |
| 3.16 to 3.42 | 0.1297 | 0.0061 | 0.1084 | 0.0052 | 0.0029 | 0.0071 |
| 3.42 to 3.68 | 0.1212 | 0.0037 | 0.1027 | 0.0057 | 0.0036 | 0.0054 |
| 3.68 to 3.95 | 0.1216 | 0.0016 | 0.1024 | 0.0081 | 0.0037 | 0.0059 |
| 3.95 to 4.21 | 0.1020 | 0.0017 | 0.0796 | 0.0127 | 0.0037 | 0.0042 |
| 4.21 to 4.47 | 0.1208 | 0.0035 | 0.0906 | 0.0172 | 0.0063 | 0.0032 |
| 4.47 to 4.74 | 0.1081 | 0.0062 | 0.0805 | 0.0134 | 0.0055 | 0.0025 |
| 4.74 to 5.00 | 0.1152 | 0.0068 | 0.0826 | 0.0159 | 0.0082 | 0.0016 |
| 5.00 to 5.26 | 0.0797 | 0.0040 | 0.0541 | 0.0134 | 0.0074 | 0.0010 |
| 5.26 to 5.53 | 0.0730 | 0.0082 | 0.0523 | 0.0063 | 0.0057 | 0.0006 |
| 5.53 to 5.79 | 0.0478 | 0.0102 | 0.0338 | 0.0020 | 0.0015 | 0.0003 |
| 5.79 to 6.05 | 0.0381 | 0.0148 | 0.0216 | 0.0009 | 0.0005 | 0.0002 |
| 6.05 to 6.32 | 0.0525 | 0.0233 | 0.0278 | 0.0006 | 0.0005 | 0.0004 |
| 6.32 to 6.58 | 0.0162 | 0.0081 | 0.0079 | 0.0001 | 0.0000 | 0.0001 |
| 6.58 to 6.84 | 0.0347 | 0.0182 | 0.0159 | 0.0002 | 0.0001 | 0.0002 |
| 6.84 to 7.10 | 0.0167 | 0.0092 | 0.0071 | 0.0001 | 0.0001 | 0.0001 |
| 7.10 to 7.37 | 0.0333 | 0.0192 | 0.0138 | 0.0001 | 0.0000 | 0.0002 |
| 7.37 to 7.63 | 0.0333 | 0.0194 | 0.0137 | 0.0002 | 0.0000 | 0.0001 |
| 7.63 to 7.89 | 0.0167 | 0.0104 | 0.0061 | 0.0001 | 0.0000 | 0.0000 |

#### Heat capacity and entropy

With x = hν/kT, a mode adds k·x²eˣ/(eˣ − 1)² to the heat capacity, k[x/(eˣ − 1) − ln(1 − e⁻ˣ)] to the entropy, and hν/2 + kT ln(1 − e⁻ˣ) to the free energy. These are averaged over the mesh, and given per atom. The mean square frequency is 12.50 THz², which corresponds to a Debye temperature of (h/k)·√(5⟨ν²⟩/3) = 219 K.

| T (K) | Free energy (meV) | Energy (meV) | Entropy (k) | Cv (k) | Cv (J/(g K)) |
| --- | --- | --- | --- | --- | --- |
| 0 | 19.20 | 19.20 | 0.0000 | 0.0000 | 0.0000 |
| 30 | 18.75 | 20.14 | 0.5375 | 0.9579 | 0.0820 |
| 40 | 18.15 | 21.13 | 0.8658 | 1.3311 | 0.1140 |
| 50 | 17.26 | 22.42 | 1.1968 | 1.6360 | 0.1401 |
| 75 | 13.83 | 26.55 | 1.9680 | 2.1529 | 0.1843 |
| 100 | 8.86 | 31.53 | 2.6310 | 2.4428 | 0.2091 |
| 125 | 2.57 | 36.99 | 3.1959 | 2.6123 | 0.2236 |
| 150 | −4.86 | 42.74 | 3.6821 | 2.7171 | 0.2326 |
| 200 | −22.51 | 54.73 | 4.4817 | 2.8323 | 0.2425 |
| 250 | −43.25 | 67.07 | 5.1205 | 2.8899 | 0.2474 |
| 300 | −66.48 | 79.59 | 5.6505 | 2.9224 | 0.2502 |
| 350 | −91.83 | 92.23 | 6.1026 | 2.9424 | 0.2519 |
| 400 | −118.99 | 104.94 | 6.4965 | 2.9556 | 0.2530 |
| 450 | −147.74 | 117.70 | 6.8451 | 2.9648 | 0.2538 |
| 500 | −177.92 | 130.49 | 7.1579 | 2.9713 | 0.2544 |
| 600 | −242.01 | 156.13 | 7.7004 | 2.9799 | 0.2551 |
| 700 | −310.40 | 181.83 | 8.1602 | 2.9852 | 0.2556 |
| 800 | −382.48 | 207.57 | 8.5591 | 2.9886 | 0.2558 |
| 900 | −457.78 | 233.34 | 8.9112 | 2.9909 | 0.2560 |
| 1000 | −535.95 | 259.12 | 9.2264 | 2.9926 | 0.2562 |

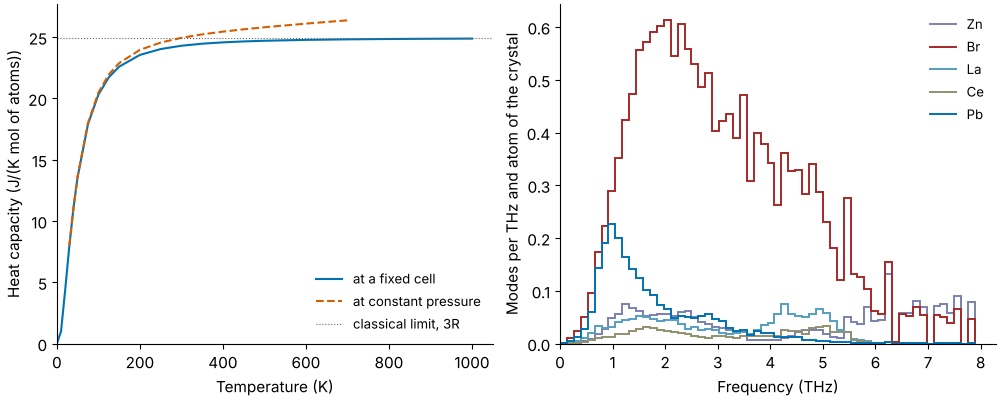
The lattice's heat capacity in S445 (left), and the density of the phonons from which it comes, divided among the elements by their shares of each mode's kinetic energy (right). The curve at constant pressure ends before the strain from warming passes 1.7% in the mean or 3% in one direction.

#### Stiffness

The cell was strained by ±0.6% in each of the six Voigt directions, with shears as engineering strains, and its atoms were relaxed each time. x, y and z are the Cartesian axes in which the conventional cell's unit vectors are a = (1.000, 0.000, −0.001), b = (−0.078, 0.997, 0.000), c = (−0.228, −0.417, 0.880). Stresses are in GPa, and positive in tension.

| Strain | xx | yy | zz | yz | xz | xy | Energy (meV/atom) | Largest shift (Å) |
| --- | --- | --- | --- | --- | --- | --- | --- | --- |
| +xx | 0.283 | 0.091 | 0.089 | −0.002 | 0.006 | −0.012 | 0.163 | 0.020 |
| −xx | −0.296 | −0.097 | −0.096 | 0.002 | −0.006 | 0.013 | 0.168 | 0.020 |
| +yy | 0.090 | 0.229 | 0.102 | −0.014 | 0.005 | −0.032 | 0.130 | 0.023 |
| −yy | −0.097 | −0.250 | −0.107 | 0.013 | −0.006 | 0.032 | 0.141 | 0.019 |
| +zz | 0.089 | 0.102 | 0.246 | −0.020 | 0.025 | 0.010 | 0.142 | 0.025 |
| −zz | −0.096 | −0.107 | −0.257 | 0.020 | −0.026 | −0.009 | 0.146 | 0.022 |
| +yz | −0.003 | −0.015 | −0.021 | 0.077 | 0.000 | 0.008 | 0.046 | 0.010 |
| −yz | 0.002 | 0.013 | 0.019 | −0.078 | 0.000 | −0.007 | 0.047 | 0.010 |
| +xz | 0.005 | 0.005 | 0.025 | 0.000 | 0.051 | 0.010 | 0.031 | 0.012 |
| −xz | −0.006 | −0.006 | −0.026 | 0.000 | −0.051 | −0.010 | 0.032 | 0.011 |
| +xy | −0.014 | −0.033 | 0.009 | 0.007 | 0.010 | 0.065 | 0.039 | 0.022 |
| −xy | 0.012 | 0.031 | −0.011 | −0.008 | −0.010 | −0.065 | 0.039 | 0.022 |

Each column of the stiffness is the difference between two such stresses over 0.012. So C₁₁ = (0.283 − (−0.296))/0.012 = 48.2 GPa. Making the matrix symmetric and giving it the relaxed structure's symmetry changes no entry by more than 0.1 GPa.

| C (GPa) | xx | yy | zz | yz | xz | xy |
| --- | --- | --- | --- | --- | --- | --- |
| xx | 48.2 | 15.6 | 15.4 | −0.3 | 0.9 | −2.2 |
| yy | 15.6 | 39.9 | 17.4 | −2.3 | 0.9 | −5.3 |
| zz | 15.4 | 17.4 | 41.9 | −3.3 | 4.2 | 1.6 |
| yz | −0.3 | −2.3 | −3.3 | 12.9 | 0.0 | 1.3 |
| xz | 0.9 | 0.9 | 4.2 | 0.0 | 8.4 | 1.7 |
| xy | −2.2 | −5.3 | 1.6 | 1.3 | 1.7 | 10.8 |

Its least eigenvalue is 7.2 GPa, so it resists every strain. Its inverse is the compliance S, and one over the sum of S's upper left nine entries is the static bulk modulus under even pressure, 23.8 GPa.

#### Grüneisen parameters

The force constants were calculated again in each of the twelve strained cells. A mode with eigenvector e and angular frequency ω then has γᵢ = −⟨e|∂D/∂εᵢ|e⟩/(2ω²) = −∂ln ω/∂εᵢ, where D is the dynamical matrix, and its volume parameter is the mean of γ along x, y and z. The optical modes at Γ are these. Modes within 0.005 THz share their mean. No separate long-range electric term is added to the phonons, so the splitting of longitudinal from transverse optical modes is missing at Γ and rough near it.

| Mode | THz | Mostly | γ xx | γ yy | γ zz | γ volume |
| --- | --- | --- | --- | --- | --- | --- |
| 4 | 0.66 | Br 51% | 1.96 | 3.43 | 1.05 | 2.15 |
| 5 | 0.70 | Pb 53% | −0.54 | 1.15 | −1.38 | −0.26 |
| 6 | 0.76 | Br 41% | 1.13 | 3.80 | 0.99 | 1.97 |
| 7 | 0.80 | Pb 53% | 1.90 | 1.85 | 3.04 | 2.26 |
| 8 | 0.84 | Pb 48% | 1.24 | 2.44 | 1.67 | 1.78 |
| 9 | 0.88 | Br 45% | 1.13 | 2.40 | 1.42 | 1.65 |
| 10 | 0.92 | Br 43% | 0.93 | 3.22 | 1.41 | 1.85 |
| 11 | 0.93 | Pb 50% | 1.36 | 1.12 | 0.46 | 0.98 |
| 12 | 0.97 | Pb 50% | 1.14 | 4.07 | 1.61 | 2.27 |
| 13 | 1.00 | Br 50% | 0.50 | 1.06 | 1.36 | 0.97 |
| 14 | 1.01 | Pb 48% | 0.96 | 3.08 | 1.18 | 1.74 |
| 15 | 1.04 | Br 47% | 1.67 | 2.44 | 2.01 | 2.04 |
| 16 | 1.05 | Br 60% | 0.99 | 1.83 | 1.24 | 1.35 |
| 17 | 1.09 | Br 48% | 1.87 | 2.34 | 1.53 | 1.92 |
| 18 | 1.10 | Br 59% | 0.40 | 1.49 | 0.32 | 0.73 |
| 19 | 1.13 | Br 55% | 1.49 | 1.33 | 1.71 | 1.51 |
| 20 | 1.16 | Br 58% | 1.11 | 1.67 | 1.15 | 1.31 |
| 21 | 1.19 | Br 58% | 1.59 | 1.53 | 1.63 | 1.58 |
| 22 | 1.23 | Br 46% | 1.56 | 2.01 | 1.11 | 1.56 |
| 23 | 1.24 | Br 60% | 1.25 | 2.54 | 0.99 | 1.59 |
| 24 | 1.25 | Br 59% | 0.69 | 1.49 | 0.86 | 1.02 |
| 25 | 1.30 | Br 53% | 1.49 | 1.49 | 0.84 | 1.28 |
| 26 | 1.31 | Br 60% | 0.80 | 1.03 | 0.80 | 0.88 |
| 27 | 1.35 | Br 62% | 0.73 | 1.88 | 0.98 | 1.20 |
| 28 | 1.35 | Br 52% | 0.73 | 1.88 | 0.98 | 1.20 |
| 29 | 1.39 | Br 69% | 1.37 | 1.74 | 1.70 | 1.60 |
| 30 | 1.43 | Br 71% | 1.30 | 1.13 | 0.79 | 1.08 |
| 31 | 1.45 | Br 63% | −0.39 | 2.04 | −0.14 | 0.50 |
| 32 | 1.47 | Br 69% | 1.78 | 1.40 | 1.25 | 1.48 |
| 33 | 1.48 | Br 70% | 1.61 | 1.58 | 1.14 | 1.44 |
| 34 | 1.49 | Br 70% | 1.48 | 1.95 | 0.76 | 1.40 |
| 35 | 1.51 | Br 77% | 1.72 | 1.78 | 1.98 | 1.83 |
| 36 | 1.53 | Br 52% | 1.54 | 2.11 | 1.54 | 1.73 |
| 37 | 1.56 | Br 72% | 1.62 | 1.47 | 0.85 | 1.31 |
| 38 | 1.57 | Br 73% | 1.87 | 1.80 | 1.49 | 1.72 |
| 39 | 1.61 | Br 72% | 1.45 | 1.50 | 1.48 | 1.48 |
| 40 | 1.63 | Br 79% | 1.81 | 1.27 | 1.73 | 1.60 |
| 41 | 1.64 | Br 81% | 1.52 | 1.37 | 1.64 | 1.51 |
| 42 | 1.65 | Br 65% | 0.36 | 1.54 | 1.05 | 0.98 |
| 43 | 1.66 | Br 65% | 1.24 | 2.50 | 0.90 | 1.55 |
| 44 | 1.68 | Br 70% | 1.19 | 1.63 | 1.24 | 1.36 |
| 45 | 1.69 | Br 72% | 1.29 | 2.05 | 0.90 | 1.41 |
| 46 | 1.73 | Br 69% | 0.87 | 1.60 | 1.75 | 1.41 |
| 47 | 1.75 | Br 71% | 1.65 | 1.95 | 1.44 | 1.68 |
| 48 | 1.78 | Br 74% | 1.12 | 1.83 | 1.60 | 1.52 |
| 49 | 1.80 | Br 67% | 1.13 | 2.45 | 1.80 | 1.79 |
| 50 | 1.81 | Br 72% | 1.37 | 1.37 | 1.27 | 1.33 |
| 51 | 1.83 | Br 75% | 1.90 | 1.30 | 1.73 | 1.64 |
| 52 | 1.85 | Br 77% | 1.11 | 1.76 | 0.95 | 1.28 |
| 53 | 1.88 | Br 72% | 1.79 | 1.50 | 1.51 | 1.60 |
| 54 | 1.90 | Br 76% | 1.11 | 1.63 | 1.66 | 1.46 |
| 55 | 1.92 | Br 76% | 1.98 | 1.72 | 1.90 | 1.87 |
| 56 | 1.93 | Br 75% | 1.43 | 1.74 | 1.34 | 1.50 |
| 57 | 1.96 | Br 72% | 1.36 | 1.92 | 1.45 | 1.58 |
| 58 | 1.97 | Br 73% | 0.45 | 1.24 | 1.25 | 0.98 |
| 59 | 1.99 | Br 82% | 1.22 | 1.56 | 1.17 | 1.32 |
| 60 | 2.00 | Br 76% | 1.24 | 2.08 | 1.70 | 1.67 |
| 61 | 2.03 | Br 84% | 1.69 | 1.89 | 1.55 | 1.71 |
| 62 | 2.06 | Br 79% | 1.50 | 1.58 | 1.75 | 1.61 |
| 63 | 2.07 | Br 83% | 0.88 | 1.47 | 1.86 | 1.41 |
| 64 | 2.10 | Br 72% | 1.17 | 1.87 | 1.19 | 1.41 |
| 65 | 2.12 | Br 74% | 1.19 | 1.29 | 1.59 | 1.36 |
| 66 | 2.14 | Br 71% | 1.36 | 1.57 | 1.37 | 1.43 |
| 67 | 2.17 | Br 76% | 1.46 | 1.90 | 1.45 | 1.60 |
| 68 | 2.21 | Br 77% | 1.32 | 1.43 | 1.26 | 1.34 |
| 69 | 2.23 | Br 78% | 0.96 | 1.79 | 1.76 | 1.50 |
| 70 | 2.25 | Br 77% | 1.29 | 1.96 | 1.55 | 1.60 |
| 71 | 2.27 | Br 79% | 1.46 | 2.01 | 1.34 | 1.60 |
| 72 | 2.27 | Br 66% | 1.46 | 2.01 | 1.34 | 1.60 |
| 73 | 2.31 | Br 80% | 1.30 | 1.70 | 1.71 | 1.57 |
| 74 | 2.33 | Br 86% | 1.66 | 1.68 | 1.43 | 1.59 |
| 75 | 2.33 | Br 80% | 1.66 | 1.68 | 1.43 | 1.59 |
| 76 | 2.33 | Br 78% | 1.66 | 1.68 | 1.43 | 1.59 |
| 77 | 2.39 | Br 81% | 1.33 | 2.05 | 1.72 | 1.70 |
| 78 | 2.41 | Br 78% | 1.43 | 1.95 | 1.57 | 1.65 |
| 79 | 2.43 | Br 85% | 2.01 | 2.17 | 0.86 | 1.68 |
| 80 | 2.47 | Br 81% | 1.99 | 1.86 | 1.23 | 1.70 |
| 81 | 2.49 | Br 76% | 1.27 | 1.81 | 1.57 | 1.55 |
| 82 | 2.50 | Br 82% | 1.23 | 1.97 | 0.87 | 1.36 |
| 83 | 2.53 | Br 76% | 1.88 | 1.52 | 1.41 | 1.60 |
| 84 | 2.55 | Br 78% | 0.93 | 1.73 | 1.21 | 1.29 |
| 85 | 2.55 | Br 78% | 1.45 | 1.58 | 1.90 | 1.65 |
| 86 | 2.56 | Br 73% | 1.23 | 1.87 | 0.95 | 1.35 |
| 87 | 2.62 | Br 84% | 1.00 | 1.90 | 1.56 | 1.48 |
| 88 | 2.65 | Br 78% | 1.39 | 1.63 | 1.75 | 1.59 |
| 89 | 2.66 | Br 79% | 1.20 | 1.46 | 1.44 | 1.37 |
| 90 | 2.68 | Br 80% | 0.89 | 1.74 | 0.73 | 1.12 |
| 91 | 2.72 | Br 80% | 1.51 | 1.16 | 1.49 | 1.39 |
| 92 | 2.75 | Br 74% | 1.66 | 1.34 | 1.30 | 1.43 |
| 93 | 2.79 | Br 86% | 0.91 | 1.23 | 1.59 | 1.24 |
| 94 | 2.81 | Br 84% | 1.43 | 1.71 | 1.21 | 1.45 |
| 95 | 2.85 | Br 85% | 1.31 | 1.41 | 1.29 | 1.34 |
| 96 | 2.88 | Br 78% | 1.18 | 1.29 | 1.75 | 1.41 |
| 97 | 2.89 | Br 81% | 1.14 | 1.21 | 1.87 | 1.41 |
| 98 | 2.95 | Br 71% | 1.04 | 0.85 | 1.66 | 1.18 |
| 99 | 2.96 | Br 78% | 1.10 | 1.41 | 1.48 | 1.33 |
| 100 | 2.97 | Br 81% | 1.32 | 1.43 | 1.41 | 1.38 |
| 101 | 3.04 | Br 77% | 1.33 | 1.32 | 1.08 | 1.25 |
| 102 | 3.08 | Br 83% | 1.65 | 1.01 | 1.56 | 1.41 |
| 103 | 3.10 | Br 81% | 1.11 | 0.72 | 1.09 | 0.97 |
| 104 | 3.13 | Br 79% | 1.27 | 0.80 | 0.53 | 0.87 |
| 105 | 3.18 | Br 81% | 1.46 | 0.58 | 1.56 | 1.20 |
| 106 | 3.21 | Br 84% | 1.42 | 1.01 | 1.57 | 1.33 |
| 107 | 3.24 | Br 78% | 1.26 | 0.75 | 1.55 | 1.19 |
| 108 | 3.25 | Br 85% | 1.06 | 1.20 | 1.59 | 1.28 |
| 109 | 3.29 | Br 86% | 1.36 | 0.84 | 1.15 | 1.12 |
| 110 | 3.30 | Br 81% | 1.24 | 1.27 | 0.86 | 1.12 |
| 111 | 3.36 | Br 86% | 1.03 | 1.06 | 1.64 | 1.24 |
| 112 | 3.40 | Br 85% | 1.55 | 1.10 | 1.03 | 1.23 |
| 113 | 3.49 | Br 85% | 1.29 | 1.00 | 1.14 | 1.14 |
| 114 | 3.51 | Br 85% | 1.12 | 1.19 | 1.49 | 1.26 |
| 115 | 3.53 | Br 84% | 1.24 | 1.40 | 0.90 | 1.18 |
| 116 | 3.54 | Br 88% | 1.06 | 1.13 | 1.35 | 1.18 |
| 117 | 3.56 | Br 84% | 1.11 | 1.02 | 1.08 | 1.07 |
| 118 | 3.62 | Br 83% | 0.70 | 0.99 | 0.95 | 0.88 |
| 119 | 3.65 | Br 84% | 0.78 | 1.18 | 1.19 | 1.05 |
| 120 | 3.68 | Br 86% | 1.40 | 0.91 | 1.10 | 1.14 |
| 121 | 3.71 | Br 82% | 0.95 | 1.07 | 0.78 | 0.93 |
| 122 | 3.74 | Br 83% | 0.93 | 1.39 | 0.69 | 1.00 |
| 123 | 3.81 | Br 80% | 1.01 | 1.01 | 0.59 | 0.87 |
| 124 | 3.83 | Br 76% | 1.01 | 1.12 | 0.08 | 0.74 |
| 125 | 3.85 | Br 82% | 0.77 | 1.02 | 1.08 | 0.95 |
| 126 | 3.90 | Br 80% | 1.11 | 0.99 | 0.84 | 0.98 |
| 127 | 3.93 | Br 82% | 0.45 | 1.44 | 0.39 | 0.76 |
| 128 | 3.95 | Br 85% | 0.69 | 1.09 | 1.17 | 0.98 |
| 129 | 3.97 | Br 85% | 1.00 | 1.35 | 1.31 | 1.22 |
| 130 | 4.01 | Br 89% | 1.19 | 0.80 | 1.28 | 1.09 |
| 131 | 4.07 | Br 77% | 1.32 | 1.02 | 0.71 | 1.02 |
| 132 | 4.17 | Br 73% | 1.67 | 0.90 | 0.99 | 1.19 |
| 133 | 4.19 | Br 70% | 1.60 | 0.58 | 0.80 | 0.99 |
| 134 | 4.26 | Br 72% | 1.11 | 0.97 | 1.09 | 1.06 |
| 135 | 4.29 | Br 64% | 1.10 | 1.34 | 1.01 | 1.15 |
| 136 | 4.33 | Br 77% | 1.32 | 0.90 | 1.07 | 1.10 |
| 137 | 4.35 | Br 73% | 1.49 | 0.77 | 0.80 | 1.02 |
| 138 | 4.39 | Br 76% | 1.07 | 0.84 | 0.81 | 0.91 |
| 139 | 4.43 | Br 76% | 1.21 | 0.83 | 1.16 | 1.07 |
| 140 | 4.45 | Br 83% | 0.97 | 0.72 | 1.02 | 0.90 |
| 141 | 4.48 | Br 77% | 1.10 | 0.63 | 1.13 | 0.95 |
| 142 | 4.51 | Br 76% | 1.09 | 0.58 | 0.79 | 0.82 |
| 143 | 4.54 | Br 81% | 1.05 | 0.97 | 0.70 | 0.91 |
| 144 | 4.55 | Br 67% | 1.29 | 0.88 | 0.78 | 0.98 |
| 145 | 4.61 | Br 73% | 1.26 | 0.54 | 0.75 | 0.85 |
| 146 | 4.69 | Br 76% | 1.12 | 0.77 | 0.81 | 0.90 |
| 147 | 4.73 | Br 75% | 0.91 | 0.72 | 0.67 | 0.77 |
| 148 | 4.78 | Br 76% | 1.17 | 0.60 | 0.70 | 0.82 |
| 149 | 4.79 | Br 76% | 0.63 | 0.86 | 0.57 | 0.69 |
| 150 | 4.80 | Br 72% | 0.74 | 0.32 | 0.83 | 0.63 |
| 151 | 4.82 | Br 68% | 1.34 | 0.66 | 0.45 | 0.81 |
| 152 | 4.90 | Br 74% | 0.81 | 0.50 | 0.81 | 0.71 |
| 153 | 4.96 | Br 70% | 0.77 | 0.34 | 0.77 | 0.63 |
| 154 | 4.99 | Br 69% | 0.93 | 0.49 | 0.57 | 0.66 |
| 155 | 5.04 | Br 68% | 1.32 | 0.40 | 0.58 | 0.77 |
| 156 | 5.07 | Br 61% | 1.17 | 0.56 | 0.34 | 0.69 |
| 157 | 5.14 | Br 80% | 0.67 | 0.58 | 0.92 | 0.72 |
| 158 | 5.17 | Br 50% | 1.06 | 0.47 | 0.40 | 0.64 |
| 159 | 5.20 | Br 67% | 0.94 | 0.63 | 0.70 | 0.76 |
| 160 | 5.24 | Br 78% | 0.67 | 0.69 | 0.82 | 0.73 |
| 161 | 5.42 | Br 74% | 0.90 | 0.81 | 0.72 | 0.81 |
| 162 | 5.43 | Br 69% | 0.61 | 0.56 | 0.96 | 0.71 |
| 163 | 5.49 | Br 78% | 0.63 | 0.46 | 0.75 | 0.61 |
| 164 | 5.57 | Br 69% | 0.97 | 0.82 | 0.58 | 0.79 |
| 165 | 5.64 | Br 76% | 0.27 | 0.88 | 0.44 | 0.53 |
| 166 | 5.77 | Br 70% | 0.34 | 0.75 | 0.25 | 0.44 |
| 167 | 5.90 | Br 54% | 0.54 | 0.61 | 0.71 | 0.62 |
| 168 | 6.00 | Br 57% | 0.68 | 0.31 | 0.75 | 0.58 |
| 169 | 6.16 | Br 54% | 0.58 | 0.76 | 0.39 | 0.57 |
| 170 | 6.18 | Br 50% | 0.84 | 0.65 | 0.86 | 0.78 |
| 171 | 6.27 | Br 53% | 0.35 | 0.99 | 0.51 | 0.61 |
| 172 | 6.55 | Zn 50% | −0.39 | 0.81 | 0.06 | 0.16 |
| 173 | 6.64 | Zn 52% | −0.10 | 0.86 | 0.27 | 0.34 |
| 174 | 6.72 | Zn 54% | 0.18 | 0.87 | 0.13 | 0.40 |
| 175 | 6.86 | Zn 56% | 0.45 | 0.77 | 0.55 | 0.59 |
| 176 | 7.15 | Zn 56% | 0.82 | 0.82 | 0.94 | 0.86 |
| 177 | 7.33 | Zn 60% | 0.83 | 0.85 | 1.14 | 0.94 |
| 178 | 7.48 | Zn 60% | 0.74 | 0.85 | 0.56 | 0.72 |
| 179 | 7.51 | Zn 57% | 0.61 | 0.43 | 0.65 | 0.56 |
| 180 | 7.85 | Zn 63% | 0.85 | 1.16 | 0.51 | 0.84 |

Over the whole mesh, with the branches numbered by frequency at each wave vector:

| Branch | Range (THz) | Mean γ | Its standard deviation | Heat capacity at 300 K (k) | Mostly |
| --- | --- | --- | --- | --- | --- |
| 1 | 0.07i to 0.62 | 3.97 | 2.40 | 0.986 | Br 52% |
| 2 | 0.17 to 0.69 | 1.89 | 0.78 | 0.999 | Br 51% |
| 3 | 0.23 to 0.73 | 2.24 | 0.97 | 0.999 | Br 50% |
| 4 | 0.44 to 0.77 | 1.61 | 0.68 | 0.999 | Br 48% |
| 5 | 0.59 to 0.82 | 1.70 | 0.97 | 0.999 | Br 47% |
| 6 | 0.67 to 0.86 | 1.67 | 0.68 | 0.999 | Br 45% |
| 7 | 0.74 to 0.88 | 1.25 | 0.49 | 0.999 | Br 45% |
| 8 | 0.79 to 0.90 | 1.45 | 0.51 | 0.998 | Br 45% |
| 9 | 0.82 to 0.93 | 1.56 | 0.35 | 0.998 | Br 45% |
| 10 | 0.85 to 0.97 | 1.59 | 0.28 | 0.998 | Br 46% |
| 11 | 0.89 to 0.98 | 1.67 | 0.27 | 0.998 | Br 48% |
| 12 | 0.91 to 1.00 | 1.70 | 0.25 | 0.998 | Br 46% |
| 13 | 0.96 to 1.03 | 1.61 | 0.28 | 0.998 | Br 48% |
| 14 | 0.99 to 1.07 | 1.61 | 0.28 | 0.998 | Br 47% |
| 15 | 1.02 to 1.10 | 1.58 | 0.27 | 0.998 | Br 49% |
| 16 | 1.06 to 1.11 | 1.43 | 0.28 | 0.998 | Br 51% |
| 17 | 1.08 to 1.14 | 1.52 | 0.27 | 0.997 | Br 53% |
| 18 | 1.10 to 1.17 | 1.55 | 0.28 | 0.997 | Br 53% |
| 19 | 1.12 to 1.19 | 1.57 | 0.21 | 0.997 | Br 54% |
| 20 | 1.15 to 1.21 | 1.45 | 0.20 | 0.997 | Br 56% |
| 21 | 1.18 to 1.24 | 1.49 | 0.16 | 0.997 | Br 56% |
| 22 | 1.20 to 1.26 | 1.48 | 0.19 | 0.997 | Br 58% |
| 23 | 1.23 to 1.28 | 1.33 | 0.22 | 0.997 | Br 59% |
| 24 | 1.25 to 1.29 | 1.38 | 0.23 | 0.997 | Br 60% |
| 25 | 1.27 to 1.31 | 1.36 | 0.17 | 0.996 | Br 59% |
| 26 | 1.29 to 1.34 | 1.33 | 0.19 | 0.996 | Br 59% |
| 27 | 1.31 to 1.37 | 1.32 | 0.21 | 0.996 | Br 61% |
| 28 | 1.34 to 1.38 | 1.32 | 0.21 | 0.996 | Br 63% |
| 29 | 1.36 to 1.41 | 1.34 | 0.22 | 0.996 | Br 63% |
| 30 | 1.38 to 1.43 | 1.36 | 0.20 | 0.996 | Br 63% |
| 31 | 1.40 to 1.45 | 1.27 | 0.26 | 0.996 | Br 65% |
| 32 | 1.43 to 1.47 | 1.39 | 0.22 | 0.996 | Br 65% |
| 33 | 1.44 to 1.49 | 1.39 | 0.19 | 0.995 | Br 66% |
| 34 | 1.47 to 1.51 | 1.44 | 0.20 | 0.995 | Br 67% |
| 35 | 1.50 to 1.53 | 1.50 | 0.19 | 0.995 | Br 68% |
| 36 | 1.51 to 1.55 | 1.46 | 0.20 | 0.995 | Br 68% |
| 37 | 1.53 to 1.56 | 1.46 | 0.18 | 0.995 | Br 69% |
| 38 | 1.55 to 1.59 | 1.51 | 0.19 | 0.995 | Br 69% |
| 39 | 1.56 to 1.61 | 1.48 | 0.18 | 0.995 | Br 71% |
| 40 | 1.59 to 1.64 | 1.51 | 0.16 | 0.994 | Br 71% |
| 41 | 1.61 to 1.66 | 1.47 | 0.16 | 0.994 | Br 71% |
| 42 | 1.64 to 1.67 | 1.45 | 0.18 | 0.994 | Br 70% |
| 43 | 1.66 to 1.69 | 1.48 | 0.16 | 0.994 | Br 71% |
| 44 | 1.67 to 1.72 | 1.45 | 0.15 | 0.994 | Br 71% |
| 45 | 1.70 to 1.73 | 1.44 | 0.15 | 0.994 | Br 71% |
| 46 | 1.72 to 1.75 | 1.44 | 0.17 | 0.994 | Br 71% |
| 47 | 1.74 to 1.77 | 1.45 | 0.20 | 0.993 | Br 72% |
| 48 | 1.76 to 1.80 | 1.42 | 0.17 | 0.993 | Br 73% |
| 49 | 1.79 to 1.82 | 1.48 | 0.14 | 0.993 | Br 73% |
| 50 | 1.80 to 1.85 | 1.49 | 0.17 | 0.993 | Br 74% |
| 51 | 1.82 to 1.86 | 1.52 | 0.15 | 0.993 | Br 74% |
| 52 | 1.83 to 1.89 | 1.50 | 0.14 | 0.993 | Br 73% |
| 53 | 1.85 to 1.91 | 1.48 | 0.16 | 0.992 | Br 74% |
| 54 | 1.87 to 1.93 | 1.46 | 0.16 | 0.992 | Br 75% |
| 55 | 1.89 to 1.95 | 1.52 | 0.15 | 0.992 | Br 76% |
| 56 | 1.92 to 1.97 | 1.48 | 0.16 | 0.992 | Br 77% |
| 57 | 1.93 to 1.98 | 1.45 | 0.13 | 0.992 | Br 77% |
| 58 | 1.96 to 2.01 | 1.45 | 0.14 | 0.992 | Br 76% |
| 59 | 1.98 to 2.03 | 1.48 | 0.12 | 0.991 | Br 76% |
| 60 | 2.00 to 2.05 | 1.46 | 0.12 | 0.991 | Br 76% |
| 61 | 2.02 to 2.07 | 1.48 | 0.11 | 0.991 | Br 76% |
| 62 | 2.04 to 2.09 | 1.51 | 0.10 | 0.991 | Br 76% |
| 63 | 2.06 to 2.10 | 1.51 | 0.13 | 0.991 | Br 76% |
| 64 | 2.08 to 2.14 | 1.51 | 0.12 | 0.991 | Br 76% |
| 65 | 2.11 to 2.16 | 1.47 | 0.12 | 0.990 | Br 76% |
| 66 | 2.13 to 2.18 | 1.47 | 0.14 | 0.990 | Br 77% |
| 67 | 2.15 to 2.20 | 1.41 | 0.14 | 0.990 | Br 77% |
| 68 | 2.19 to 2.22 | 1.42 | 0.11 | 0.990 | Br 77% |
| 69 | 2.21 to 2.24 | 1.44 | 0.12 | 0.989 | Br 77% |
| 70 | 2.22 to 2.27 | 1.52 | 0.11 | 0.989 | Br 77% |
| 71 | 2.26 to 2.29 | 1.56 | 0.11 | 0.989 | Br 78% |
| 72 | 2.27 to 2.31 | 1.62 | 0.12 | 0.989 | Br 79% |
| 73 | 2.30 to 2.32 | 1.59 | 0.12 | 0.989 | Br 79% |
| 74 | 2.31 to 2.35 | 1.59 | 0.13 | 0.988 | Br 78% |
| 75 | 2.33 to 2.37 | 1.56 | 0.12 | 0.988 | Br 78% |
| 76 | 2.34 to 2.41 | 1.52 | 0.13 | 0.988 | Br 78% |
| 77 | 2.38 to 2.43 | 1.52 | 0.14 | 0.988 | Br 78% |
| 78 | 2.41 to 2.44 | 1.48 | 0.09 | 0.988 | Br 78% |
| 79 | 2.43 to 2.47 | 1.50 | 0.14 | 0.987 | Br 78% |
| 80 | 2.45 to 2.49 | 1.45 | 0.13 | 0.987 | Br 78% |
| 81 | 2.47 to 2.52 | 1.49 | 0.12 | 0.987 | Br 78% |
| 82 | 2.49 to 2.55 | 1.47 | 0.14 | 0.987 | Br 79% |
| 83 | 2.52 to 2.56 | 1.47 | 0.12 | 0.986 | Br 78% |
| 84 | 2.53 to 2.58 | 1.50 | 0.13 | 0.986 | Br 79% |
| 85 | 2.55 to 2.62 | 1.46 | 0.16 | 0.986 | Br 78% |
| 86 | 2.57 to 2.65 | 1.48 | 0.13 | 0.986 | Br 79% |
| 87 | 2.61 to 2.67 | 1.50 | 0.09 | 0.985 | Br 79% |
| 88 | 2.64 to 2.69 | 1.41 | 0.10 | 0.985 | Br 79% |
| 89 | 2.66 to 2.72 | 1.43 | 0.11 | 0.985 | Br 78% |
| 90 | 2.68 to 2.76 | 1.42 | 0.11 | 0.984 | Br 78% |
| 91 | 2.71 to 2.79 | 1.35 | 0.14 | 0.984 | Br 79% |
| 92 | 2.75 to 2.81 | 1.34 | 0.12 | 0.984 | Br 79% |
| 93 | 2.78 to 2.83 | 1.36 | 0.10 | 0.983 | Br 80% |
| 94 | 2.80 to 2.85 | 1.35 | 0.10 | 0.983 | Br 78% |
| 95 | 2.83 to 2.88 | 1.26 | 0.12 | 0.983 | Br 80% |
| 96 | 2.86 to 2.90 | 1.29 | 0.10 | 0.983 | Br 79% |
| 97 | 2.89 to 2.93 | 1.23 | 0.12 | 0.982 | Br 78% |
| 98 | 2.91 to 2.96 | 1.25 | 0.10 | 0.982 | Br 77% |
| 99 | 2.93 to 2.99 | 1.30 | 0.07 | 0.981 | Br 77% |
| 100 | 2.97 to 3.03 | 1.29 | 0.08 | 0.981 | Br 77% |
| 101 | 3.01 to 3.06 | 1.27 | 0.08 | 0.981 | Br 79% |
| 102 | 3.04 to 3.10 | 1.23 | 0.08 | 0.980 | Br 80% |
| 103 | 3.07 to 3.13 | 1.23 | 0.09 | 0.980 | Br 80% |
| 104 | 3.10 to 3.16 | 1.21 | 0.13 | 0.979 | Br 80% |
| 105 | 3.13 to 3.19 | 1.16 | 0.09 | 0.979 | Br 82% |
| 106 | 3.16 to 3.24 | 1.17 | 0.09 | 0.978 | Br 83% |
| 107 | 3.20 to 3.25 | 1.14 | 0.07 | 0.978 | Br 85% |
| 108 | 3.22 to 3.28 | 1.17 | 0.06 | 0.978 | Br 84% |
| 109 | 3.26 to 3.32 | 1.16 | 0.06 | 0.977 | Br 84% |
| 110 | 3.29 to 3.35 | 1.13 | 0.08 | 0.977 | Br 83% |
| 111 | 3.32 to 3.39 | 1.17 | 0.07 | 0.976 | Br 84% |
| 112 | 3.35 to 3.43 | 1.18 | 0.07 | 0.976 | Br 83% |
| 113 | 3.38 to 3.48 | 1.15 | 0.09 | 0.975 | Br 83% |
| 114 | 3.43 to 3.51 | 1.11 | 0.09 | 0.975 | Br 84% |
| 115 | 3.45 to 3.53 | 1.13 | 0.10 | 0.974 | Br 85% |
| 116 | 3.48 to 3.55 | 1.14 | 0.07 | 0.974 | Br 85% |
| 117 | 3.52 to 3.58 | 1.17 | 0.08 | 0.974 | Br 86% |
| 118 | 3.55 to 3.63 | 1.14 | 0.07 | 0.973 | Br 85% |
| 119 | 3.61 to 3.68 | 1.13 | 0.07 | 0.972 | Br 85% |
| 120 | 3.65 to 3.72 | 1.09 | 0.08 | 0.971 | Br 85% |
| 121 | 3.70 to 3.75 | 0.94 | 0.08 | 0.971 | Br 85% |
| 122 | 3.73 to 3.79 | 0.90 | 0.09 | 0.970 | Br 85% |
| 123 | 3.78 to 3.83 | 0.95 | 0.10 | 0.970 | Br 84% |
| 124 | 3.80 to 3.87 | 0.99 | 0.09 | 0.969 | Br 85% |
| 125 | 3.83 to 3.90 | 0.97 | 0.08 | 0.969 | Br 83% |
| 126 | 3.86 to 3.94 | 0.97 | 0.06 | 0.968 | Br 83% |
| 127 | 3.92 to 3.96 | 1.02 | 0.09 | 0.968 | Br 83% |
| 128 | 3.95 to 4.02 | 0.89 | 0.11 | 0.967 | Br 83% |
| 129 | 3.96 to 4.05 | 0.96 | 0.09 | 0.966 | Br 80% |
| 130 | 4.02 to 4.09 | 1.01 | 0.09 | 0.966 | Br 80% |
| 131 | 4.07 to 4.15 | 1.01 | 0.06 | 0.965 | Br 76% |
| 132 | 4.13 to 4.18 | 1.04 | 0.08 | 0.964 | Br 75% |
| 133 | 4.16 to 4.23 | 1.04 | 0.06 | 0.963 | Br 73% |
| 134 | 4.21 to 4.26 | 1.07 | 0.07 | 0.963 | Br 74% |
| 135 | 4.24 to 4.31 | 1.03 | 0.07 | 0.962 | Br 74% |
| 136 | 4.29 to 4.35 | 1.05 | 0.05 | 0.961 | Br 75% |
| 137 | 4.32 to 4.38 | 1.04 | 0.07 | 0.961 | Br 75% |
| 138 | 4.34 to 4.41 | 1.00 | 0.08 | 0.960 | Br 74% |
| 139 | 4.38 to 4.45 | 0.96 | 0.06 | 0.959 | Br 77% |
| 140 | 4.43 to 4.49 | 0.93 | 0.07 | 0.959 | Br 76% |
| 141 | 4.45 to 4.54 | 0.91 | 0.06 | 0.958 | Br 76% |
| 142 | 4.49 to 4.59 | 0.92 | 0.07 | 0.957 | Br 75% |
| 143 | 4.53 to 4.61 | 0.92 | 0.07 | 0.957 | Br 75% |
| 144 | 4.55 to 4.64 | 0.89 | 0.07 | 0.956 | Br 74% |
| 145 | 4.61 to 4.69 | 0.88 | 0.05 | 0.955 | Br 74% |
| 146 | 4.65 to 4.72 | 0.81 | 0.06 | 0.954 | Br 73% |
| 147 | 4.68 to 4.76 | 0.81 | 0.08 | 0.954 | Br 75% |
| 148 | 4.74 to 4.81 | 0.79 | 0.07 | 0.953 | Br 75% |
| 149 | 4.77 to 4.84 | 0.75 | 0.05 | 0.952 | Br 75% |
| 150 | 4.80 to 4.88 | 0.80 | 0.06 | 0.951 | Br 73% |
| 151 | 4.83 to 4.92 | 0.79 | 0.06 | 0.951 | Br 70% |
| 152 | 4.88 to 4.98 | 0.74 | 0.06 | 0.950 | Br 69% |
| 153 | 4.93 to 5.00 | 0.73 | 0.06 | 0.949 | Br 69% |
| 154 | 4.97 to 5.04 | 0.70 | 0.05 | 0.948 | Br 66% |
| 155 | 5.00 to 5.11 | 0.73 | 0.05 | 0.947 | Br 66% |
| 156 | 5.05 to 5.14 | 0.73 | 0.05 | 0.946 | Br 68% |
| 157 | 5.10 to 5.19 | 0.72 | 0.03 | 0.945 | Br 71% |
| 158 | 5.14 to 5.30 | 0.73 | 0.03 | 0.944 | Br 65% |
| 159 | 5.20 to 5.40 | 0.70 | 0.04 | 0.942 | Br 68% |
| 160 | 5.24 to 5.46 | 0.69 | 0.05 | 0.941 | Br 70% |
| 161 | 5.31 to 5.50 | 0.73 | 0.07 | 0.939 | Br 71% |
| 162 | 5.44 to 5.53 | 0.68 | 0.06 | 0.938 | Br 76% |
| 163 | 5.47 to 5.57 | 0.69 | 0.07 | 0.938 | Br 73% |
| 164 | 5.55 to 5.62 | 0.69 | 0.05 | 0.936 | Br 69% |
| 165 | 5.64 to 5.72 | 0.54 | 0.02 | 0.934 | Br 73% |
| 166 | 5.72 to 5.89 | 0.46 | 0.02 | 0.931 | Br 69% |
| 167 | 5.87 to 5.93 | 0.66 | 0.02 | 0.929 | Br 52% |
| 168 | 6.00 to 6.10 | 0.56 | 0.02 | 0.926 | Br 57% |
| 169 | 6.15 to 6.22 | 0.70 | 0.07 | 0.922 | Br 53% |
| 170 | 6.18 to 6.27 | 0.60 | 0.10 | 0.921 | Br 53% |
| 171 | 6.25 to 6.33 | 0.65 | 0.03 | 0.920 | Br 52% |
| 172 | 6.55 to 6.58 | 0.17 | 0.02 | 0.913 | Zn 50% |
| 173 | 6.64 to 6.73 | 0.40 | 0.05 | 0.910 | Zn 52% |
| 174 | 6.71 to 6.79 | 0.41 | 0.02 | 0.908 | Zn 53% |
| 175 | 6.86 to 6.96 | 0.53 | 0.04 | 0.904 | Zn 55% |
| 176 | 7.15 to 7.17 | 0.86 | 0.00 | 0.898 | Zn 56% |
| 177 | 7.33 to 7.36 | 0.92 | 0.01 | 0.892 | Zn 60% |
| 178 | 7.47 to 7.51 | 0.69 | 0.05 | 0.888 | Zn 59% |
| 179 | 7.51 to 7.59 | 0.60 | 0.04 | 0.887 | Zn 57% |
| 180 | 7.84 to 7.89 | 0.83 | 0.01 | 0.878 | Zn 63% |

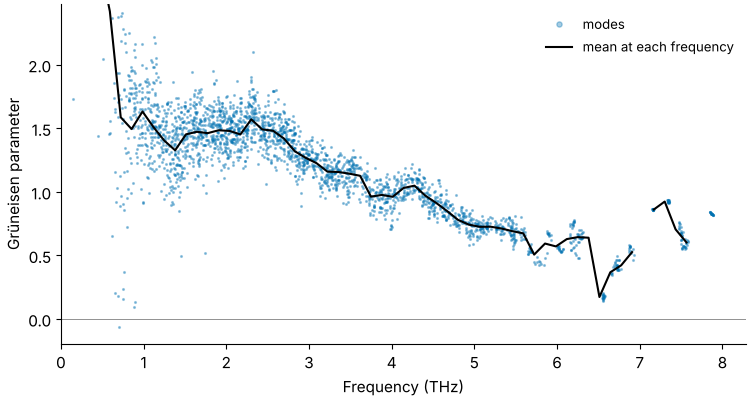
The volume Grüneisen parameters of 2,500 modes of S445 picked at random from the mesh, of which 21 lie outside the plot. A positive one softens as the crystal swells. Modes with a negative one hold 0.0% of the heat capacity at 300 K.

#### Expansion to first order

Warming at a fixed cell builds up a thermal pressure, positive in compression, whose slope with temperature is Σ c·γᵢ/V over the modes, where c is a mode's heat capacity. Letting the cell yield turns that into α = S·Σ c·γ/V. At 300 K, Cv = 2.9224 k per atom and V = 29.934 Å³ per atom, so Cv/V = 1.3479 MPa/K.

| Direction | γ, weighted by heat capacity | Thermal pressure's slope (MPa/K) | α (10⁻⁶/K) |
| --- | --- | --- | --- |
| xx | 1.154 | 1.555 | 15.76 |
| yy | 1.410 | 1.901 | 36.61 |
| zz | 1.146 | 1.545 | 16.32 |
| yz | 0.031 | 0.041 | 13.07 |
| xz | 0.109 | 0.147 | 1.18 |
| xy | −0.041 | −0.056 | 11.80 |

The first three add up to a volume coefficient of 68.7×10⁻⁶/K, and the shears are engineering strains. The tensor's principal values are 13.3, 15.4, 39.9×10⁻⁶/K. Zero-point motion alone swells the static cell by 0.43% in volume. The heat capacity at constant pressure adds T·V·α·C·α, which is 0.0776 k per atom at 300 K.

| T (K) | γ = αBV/Cv | α along a (10⁻⁶/K) | along b | along c | α volume | Volume over the static one (%) | Cp (J/(K mol of atoms)) |
| --- | --- | --- | --- | --- | --- | --- | --- |
| 30 | 1.515 | 4.45 | 18.09 | 4.68 | 28.10 | 0.466 | 7.977 |
| 40 | 1.448 | 6.66 | 22.48 | 6.96 | 37.31 | 0.499 | 11.095 |
| 50 | 1.397 | 8.50 | 25.54 | 8.84 | 44.24 | 0.540 | 13.649 |
| 75 | 1.316 | 11.56 | 29.98 | 11.87 | 54.88 | 0.666 | 18.004 |
| 100 | 1.275 | 13.20 | 32.19 | 13.46 | 60.32 | 0.810 | 20.477 |
| 125 | 1.253 | 14.12 | 33.41 | 14.35 | 63.36 | 0.965 | 21.949 |
| 150 | 1.239 | 14.68 | 34.15 | 14.89 | 65.19 | 1.126 | 22.883 |
| 200 | 1.225 | 15.29 | 34.95 | 15.46 | 67.17 | 1.458 | 23.961 |
| 250 | 1.218 | 15.58 | 35.34 | 15.75 | 68.14 | 1.796 | 24.557 |
| 300 | 1.214 | 15.75 | 35.56 | 15.90 | 68.69 | 2.138 | 24.944 |
| 350 | 1.211 | 15.85 | 35.70 | 16.00 | 69.02 | 2.483 | 25.225 |
| 400 | 1.210 | 15.92 | 35.79 | 16.06 | 69.24 | 2.829 | 25.449 |
| 450 | 1.209 | 15.97 | 35.85 | 16.11 | 69.39 | 3.175 | 25.638 |
| 500 | 1.208 | 16.00 | 35.90 | 16.14 | 69.50 | 3.522 | 25.806 |
| 600 | 1.207 | 16.04 | 35.95 | 16.18 | 69.64 | 4.218 | 26.103 |
| 700 | 1.206 | 16.07 | 35.99 | 16.21 | 69.73 | 4.915 | 26.372 |

Under 30 K the mesh is too coarse for the few modes that count. By 800 K the strain from warming has passed 1.7% in the mean or 3% in one direction, and a theory of first order gives no value.

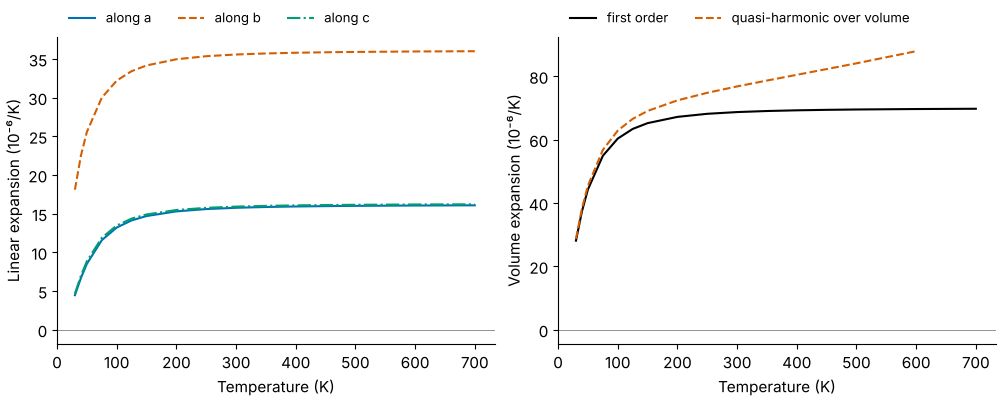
The coefficients of thermal expansion of S445, along the conventional cell's axes to first order (left) and of its volume (right). The first-order curves end before the strain from warming passes 1.7% in the mean or 3% in one direction. The quasi-harmonic curve ends where its least free energy leaves the volumes in the fit, or at 1,000 K.

#### The quasi-harmonic approximation over volume

At each of these volumes the cell's shape and the atoms were relaxed in the static potential, and the phonons were calculated again. Energies are in meV per atom, the static one being measured from the static minimum.

| Change (%) | Volume (Å³/atom) | Static energy | Static pressure (GPa) | Lowest mode (THz) | Mean (THz) | Phonons' free energy at 0 K | 300 K | 600 K | 900 K | In the fit |
| --- | --- | --- | --- | --- | --- | --- | --- | --- | --- | --- |
| −3.5 | 28.886 | 3.00 | 0.964 | 0.07 | 3.213 | 19.93 | −63.14 | −235.44 | −447.95 | yes |
| −2.0 | 29.335 | 0.94 | 0.517 | 0.04 | 3.162 | 19.62 | −64.49 | −238.09 | −451.91 | yes |
| −1.0 | 29.635 | 0.23 | 0.247 | 0.03i | 3.128 | 19.40 | −65.51 | −240.09 | −454.91 | yes |
| 0.0 | 29.934 | 0.00 | 0.000 | 0.06i | 3.096 | 19.20 | −66.48 | −242.01 | −457.78 | yes |
| 1.0 | 30.233 | 0.22 | −0.228 | 0.09i | 3.065 | 19.01 | −67.44 | −243.88 | −460.57 | yes |
| 2.0 | 30.533 | 0.84 | −0.435 | 0.11i | 3.035 | 18.83 | −68.40 | −245.78 | −463.40 | yes |
| 3.5 | 30.982 | 2.45 | −0.709 | 0.14i | 2.994 | 18.57 | −69.73 | −248.41 | −467.34 | yes |
| 5.0 | 31.431 | 4.77 | −0.939 | 0.16i | 2.958 | 18.35 | −70.99 | −250.90 | −471.05 | yes |
| 7.0 | 32.029 | 8.74 | −1.162 | 0.23i | 2.916 | 18.09 | −72.30 | −253.33 | −474.56 | no |
| 9.5 | 32.778 | 14.51 | −1.289 | 0.22i | 2.886 | 17.90 | −73.88 | −256.56 | −479.47 | no |

Modes that are imaginary or under 0.1 THz are left out of the sums, and take their entropy with them. So the fit uses the longest run of volumes round the static one in which a real lowest mode keeps a third of its frequency, the share that is left out changes by under 0.05%, the cell relaxed, and the results lie on smooth curves.

The static energy is fitted by a third-order Birch–Murnaghan curve, which gives the calculated pressures within 0.01 GPa, and the phonons' free energy by a parabola, which misses it at 300 K by at most 0.076 meV per atom. Their sum F is least at the equilibrium volume. There B = V·∂²F/∂V², α = (∂s/∂V)/B with s the entropy, and Cp = Cv + T·V·B·α².

| T (K) | Volume (Å³/atom) | B (GPa) | α volume (10⁻⁶/K) | The same to first order | Cp (J/(K mol of atoms)) |
| --- | --- | --- | --- | --- | --- |
| 0 | 30.0637 | 23.3 | 0.0 | 0.0 | 0.000 |
| 50 | 30.0968 | 23.0 | 45.4 | 44.2 | 13.715 |
| 75 | 30.1356 | 22.8 | 56.7 | 54.9 | 18.062 |
| 100 | 30.1807 | 22.5 | 62.8 | 60.3 | 20.526 |
| 125 | 30.2297 | 22.3 | 66.5 | 63.4 | 21.991 |
| 150 | 30.2812 | 22.0 | 69.0 | 65.2 | 22.919 |
| 200 | 30.3887 | 21.5 | 72.4 | 67.2 | 23.992 |
| 250 | 30.5007 | 20.9 | 74.8 | 68.1 | 24.590 |
| 300 | 30.6164 | 20.4 | 76.8 | 68.7 | 24.984 |
| 350 | 30.7354 | 19.9 | 78.6 | 69.0 | 25.278 |
| 400 | 30.8582 | 19.3 | 80.4 | 69.2 | 25.519 |
| 450 | 30.9841 | 18.8 | 82.3 | 69.4 | 25.731 |
| 500 | 31.1126 | 18.3 | 84.1 | 69.5 | 25.926 |
| 600 | 31.3817 | 17.3 | 87.9 | 69.6 | 26.294 |

By 700 K the least free energy has left the volumes in the fit, and no value is given.

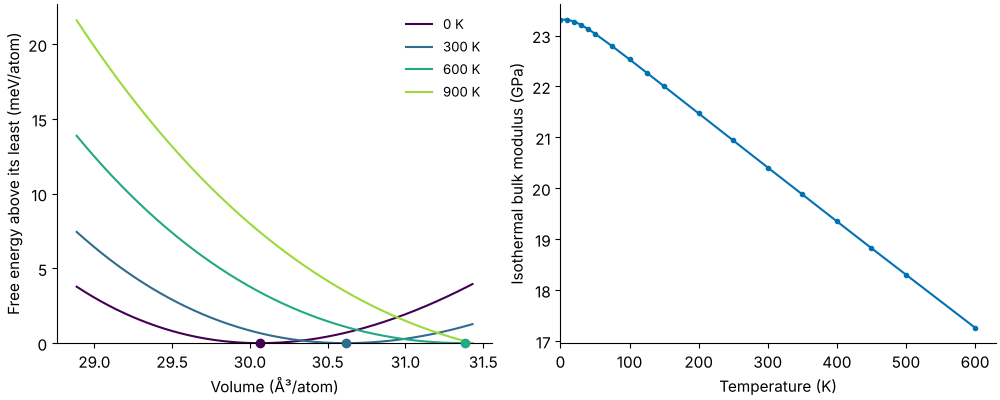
The fitted quasi-harmonic free energy of S445 against volume, each curve measured from its own lowest value, with a dot on each minimum that lies inside the range (left). The bulk modulus is the curvature at the minimum (right).

#### Error bars

The first-order calculation was repeated with a supercell of 120 atoms, a mesh of 6×4×4 and strains of ±1.0%. Its lowest mode is 0.26i THz. At 300 K the two runs give the following.

| Run | α along a (10⁻⁶/K) | along b | along c | α volume | γ = αBV/Cv | Static B (GPa) | Cp (J/(K mol of atoms)) | Entropy (J/(K mol of atoms)) |
| --- | --- | --- | --- | --- | --- | --- | --- | --- |
| Main | 15.75 | 35.56 | 15.90 | 68.69 | 1.21 | 23.82 | 24.94 | 46.98 |
| Repeated | 17.91 | 33.71 | 15.64 | 72.06 | 1.27 | 23.77 | 24.99 | 47.01 |

The fit over volume was repeated without an outer volume.

| Fit | B (GPa) | α volume (10⁻⁶/K) |
| --- | --- | --- |
| All volumes | 20.41 | 76.78 |
| Without the smallest | 21.14 | 73.84 |
| Without the largest | 20.01 | 80.44 |

| Value | Source | Arithmetic | Change |
| --- | --- | --- | --- |
| Volume expansion, first order (10⁻⁶/K) | supercell, mesh and strain | 72.06 − 68.69 | 3.37 |
| Volume expansion, first order (10⁻⁶/K) | the two theories | 76.78 − 68.69 | 8.09 |
| Volume expansion, quasi-harmonic over volume (10⁻⁶/K) | the two theories | 68.69 − 76.78 | −8.09 |
| Volume expansion, quasi-harmonic over volume (10⁻⁶/K) | the fit's range | 80.44 − 76.78 | 3.66 |
| Grüneisen parameter, αBV/Cv | supercell, mesh and strain | 1.27 − 1.21 | 0.06 |
| Grüneisen parameter, αBV/Cv | the two theories | 8.09 × 0.0177, which is BV/Cv in 10⁶ K | 0.14 |
| Cp (J/(K mol of atoms)) | supercell, mesh and strain | 24.99 − 24.94 | 0.05 |
| Cp (J/(K mol of atoms)) | the expansion's bar | 2 × 8.76/68.69 × 0.65, which is Cp − Cv | 0.17 |
| Vibrational entropy (J/(K mol of atoms)) | supercell, mesh and strain | 47.01 − 46.98 | 0.03 |
| Static bulk modulus (GPa) | supercell, mesh and strain | 23.77 − 23.82 | −0.05 |
| Bulk modulus, quasi-harmonic over volume (GPa) | the fit's range | 21.14 − 20.41 | 0.73 |

A value's bar is the root of the sum of the squares of its changes, and at least one in the last place that is printed.

### The polymorph's values

| At 300 K | Value | Error bar | The bar covers |
| --- | --- | --- | --- |
| Volume expansion, first order (10⁻⁶/K) | 68.7 | ±8.8 | supercell, mesh and strain; the two theories |
| Volume expansion, quasi-harmonic over volume (10⁻⁶/K) | 76.8 | ±8.9 | the two theories; the fit's range |
| Grüneisen parameter, αBV/Cv | 1.21 | ±0.15 | supercell, mesh and strain; the two theories |
| Cp (J/(K mol of atoms)) | 24.94 | ±0.18 | supercell, mesh and strain; the expansion's bar |
| Vibrational entropy (J/(K mol of atoms)) | 46.98 | ±0.03 | supercell, mesh and strain |
| Static bulk modulus (GPa) | 23.8 | ±0.1 | supercell, mesh and strain |
| Bulk modulus, quasi-harmonic over volume (GPa) | 20.4 | ±0.7 | the fit's range |
| Cp (J/(g K)) | 0.257 | ±0.002 | supercell, mesh and strain; the expansion's bar |
| Debye temperature of the hot limit, from the mean square frequency (K) | 219 | not calculated | nothing |

The linear expansion of S445 at 300 K, to first order and in 10⁻⁶/K, is:

| Run | Along a | Along b | Along c | Least principal value | Middle | Greatest |
| --- | --- | --- | --- | --- | --- | --- |
| Main | 15.8 | 35.6 | 15.9 | 13.3 | 15.4 | 39.9 |
| Repeated with other settings | 17.9 | 33.7 | 15.6 | 15.2 | 17.6 | 39.3 |

As a test, six supercells were drawn from the harmonic phonons' own distribution of displacements, with zero-point motion. This is the rms force that the harmonic constants miss in them, as a share of the whole, at the first of 100, 300 and 600 K where it passes 40%. A large share need not shift an element's mean frequency much.

| T (K) | All atoms of S445 | Zn | Br | La | Ce | Pb |
| --- | --- | --- | --- | --- | --- | --- |
| 600 | 47% | 43% | 45% | 47% | 37% | 59% |

No bar covers anharmonicity beyond the quasi-harmonic level or the functional's error. With the force constants interpolated between the supercell's own wave vectors, S445 has imaginary modes down to 0.10i THz, which are left out of any sum that meets them. At q = (0, 0, 1/5) in the conventional cell's reciprocal axes, interpolation gives 0.10i THz, and a supercell that holds that wave vector gives 0.17 THz. So that mode is an artefact of the interpolation. The potential has no spins, so magnetic order, its heat capacity and its coupling to the lattice are left out. In S445 47% of the rms force at 600 K isn't harmonic, so its values at that temperature and above are rough. No separate long-range electric term is added to the phonons, so the splitting of longitudinal from transverse optical modes is missing at Γ and rough near it. Values above room temperature assume that the phase survives.

The route over volume fits a parabola to the phonons' free energy and entropy. On the same volumes, other polynomials give:

| T (K) | Fit | Volume expansion (10⁻⁶/K) | Bulk modulus (GPa) |
| --- | --- | --- | --- |
| 300 | Parabola, as above | 76.8 | 20.4 |
| 300 | Cubic | 73.6 | 21.6 |
| 300 | Quartic | 71.5 | 21.9 |

So these quasi-harmonic values hang on the fit's order, which no bar covers. The higher orders also follow the noise more, so they don't replace the parabola's.

## Thermal conductivity of the lattice of polymorph S445

The phonons here are calculated in the learned interatomic potential that was used for the structure search.

Phonons carry heat in two ways. Each mode travels as a particle until it is scattered, which gives κ = Σ c·v·v·τ/V from its heat capacity c, group velocity v and lifetime τ. Where branches lie closer together than their widths, heat also passes between them like a wave. That second part, the coherence, comes from the terms of the Green–Kubo formula that join two different branches at one wave vector, each weighted by a Lorentzian of their difference in frequency with the sum of their widths. It is negligible in simple crystals, but its share grows with temperature, and it can dominate in large or soft cells. Both need the modes' widths, and so the cubic part of the energy.

### Polymorph S445

The structure (60 atoms in the primitive cell) is at rest in the potential, and its harmonic constants come from a supercell of 300 atoms.

#### How anharmonic it is

Six supercells were drawn at each temperature from the harmonic phonons' own distribution of displacements, with zero-point motion and without modes under 0.3 THz. The measure is the rms of the force that the harmonic constants miss, over the rms of the whole force. Perturbation theory is taken here to be rough where that passes 0.4.

| T (K) | All atoms | Zn | Br | La | Ce | Pb |
| --- | --- | --- | --- | --- | --- | --- |
| 100 | 0.192 | 0.216 | 0.188 | 0.175 | 0.154 | 0.229 |
| 300 | 0.331 | 0.363 | 0.317 | 0.344 | 0.287 | 0.370 |
| 600 | 0.467 | 0.433 | 0.453 | 0.465 | 0.374 | 0.585 |

#### Third-order force constants

Each atom of the primitive cell was moved by ±0.03 Å along each axis, together with each atom within 6.75 Å of it, in a supercell of 120 atoms. That took 92,448 supercells. From the force F on a third atom, Φ = −[F(+,+) − F(+,−) − F(−,+) + F(−,−)]/(4h²), where h is the step. The constants were kept for the 55,464 ordered sets of three atoms, the first in the primitive cell, that all lie within that range of one another. They should not depend on the order of the three, and averaging over the orders changed them by 1.33%. They should also sum to zero over any one atom, since moving the whole crystal costs nothing. The cut-off breaks that rule slightly, and restoring it changed them by 1.45%.

#### Widths

A mode decays into two others, or merges with one, at a rate given by the golden rule, and its width is that rate over 2π. The sum runs over a mesh of 60 wave vectors, of which 31 are distinct, with tetrahedra for the conservation of energy. Natural isotopes add a width that doesn't depend on temperature. Widths here are full widths in THz, and a lifetime is τ = 1/(2π × width). These are the optical modes at Γ. The rule fails for a mode that is wider than its frequency, and overstates the isotopes' width in a flat branch. No separate long-range electric term is added to the phonons, so the splitting of longitudinal from transverse optical modes is missing at Γ and rough near it.

| Mode | THz | Width at 100 K | 300 K | 600 K | From isotopes | Lifetime at 300 K (ps) |
| --- | --- | --- | --- | --- | --- | --- |
| 4 | 0.66 | 0.0172 | 0.0553 | 0.1113 | 0.0000 | 2.88 |
| 5 | 0.70 | 0.0132 | 0.0422 | 0.0848 | 0.0000 | 3.77 |
| 6 | 0.76 | 0.0189 | 0.0604 | 0.1217 | 0.0000 | 2.63 |
| 7 | 0.80 | 0.0221 | 0.0713 | 0.1437 | 0.0000 | 2.23 |
| 8 | 0.84 | 0.0185 | 0.0594 | 0.1195 | 0.0000 | 2.68 |
| 9 | 0.88 | 0.0170 | 0.0554 | 0.1118 | 0.0000 | 2.87 |
| 10 | 0.92 | 0.0207 | 0.0659 | 0.1326 | 0.0000 | 2.41 |
| 11 | 0.93 | 0.0192 | 0.0621 | 0.1251 | 0.0000 | 2.56 |
| 12 | 0.97 | 0.0273 | 0.0867 | 0.1743 | 0.0001 | 1.84 |
| 13 | 1.00 | 0.0143 | 0.0461 | 0.0929 | 0.0001 | 3.45 |
| 14 | 1.01 | 0.0223 | 0.0716 | 0.1442 | 0.0001 | 2.22 |
| 15 | 1.04 | 0.0184 | 0.0597 | 0.1204 | 0.0001 | 2.66 |
| 16 | 1.05 | 0.0141 | 0.0455 | 0.0916 | 0.0001 | 3.50 |
| 17 | 1.09 | 0.0181 | 0.0588 | 0.1185 | 0.0001 | 2.70 |
| 18 | 1.10 | 0.0228 | 0.0728 | 0.1465 | 0.0001 | 2.18 |
| 19 | 1.13 | 0.0175 | 0.0574 | 0.1159 | 0.0001 | 2.77 |
| 20 | 1.16 | 0.0222 | 0.0709 | 0.1428 | 0.0001 | 2.24 |
| 21 | 1.19 | 0.0186 | 0.0599 | 0.1206 | 0.0001 | 2.65 |
| 22 | 1.23 | 0.0218 | 0.0698 | 0.1405 | 0.0001 | 2.28 |
| 23 | 1.24 | 0.0228 | 0.0727 | 0.1464 | 0.0001 | 2.18 |
| 24 | 1.25 | 0.0229 | 0.0738 | 0.1487 | 0.0002 | 2.15 |
| 25 | 1.30 | 0.0233 | 0.0745 | 0.1500 | 0.0002 | 2.13 |
| 26 | 1.31 | 0.0175 | 0.0563 | 0.1135 | 0.0001 | 2.82 |
| 27 | 1.35 | 0.0217 | 0.0693 | 0.1396 | 0.0001 | 2.29 |
| 28 | 1.35 | 0.0252 | 0.0805 | 0.1619 | 0.0001 | 1.98 |
| 29 | 1.39 | 0.0212 | 0.0681 | 0.1371 | 0.0001 | 2.33 |
| 30 | 1.43 | 0.0234 | 0.0744 | 0.1497 | 0.0004 | 2.13 |
| 31 | 1.45 | 0.0304 | 0.0964 | 0.1940 | 0.0003 | 1.65 |
| 32 | 1.47 | 0.0237 | 0.0755 | 0.1520 | 0.0002 | 2.10 |
| 33 | 1.48 | 0.0236 | 0.0750 | 0.1510 | 0.0003 | 2.11 |
| 34 | 1.49 | 0.0325 | 0.1024 | 0.2058 | 0.0003 | 1.55 |
| 35 | 1.51 | 0.0253 | 0.0809 | 0.1630 | 0.0004 | 1.96 |
| 36 | 1.53 | 0.0325 | 0.1034 | 0.2080 | 0.0003 | 1.54 |
| 37 | 1.56 | 0.0281 | 0.0924 | 0.1868 | 0.0000 | 1.72 |
| 38 | 1.57 | 0.0229 | 0.0738 | 0.1487 | 0.0006 | 2.14 |
| 39 | 1.61 | 0.0271 | 0.0875 | 0.1765 | 0.0004 | 1.81 |
| 40 | 1.63 | 0.0234 | 0.0765 | 0.1544 | 0.0004 | 2.07 |
| 41 | 1.64 | 0.0226 | 0.0732 | 0.1476 | 0.0004 | 2.16 |
| 42 | 1.65 | 0.0319 | 0.1011 | 0.2035 | 0.0002 | 1.57 |
| 43 | 1.66 | 0.0265 | 0.0850 | 0.1713 | 0.0006 | 1.86 |
| 44 | 1.68 | 0.0237 | 0.0757 | 0.1525 | 0.0002 | 2.10 |
| 45 | 1.69 | 0.0397 | 0.1237 | 0.2485 | 0.0005 | 1.28 |
| 46 | 1.73 | 0.0304 | 0.0958 | 0.1926 | 0.0006 | 1.65 |
| 47 | 1.75 | 0.0287 | 0.0910 | 0.1831 | 0.0004 | 1.74 |
| 48 | 1.78 | 0.0274 | 0.0867 | 0.1745 | 0.0006 | 1.82 |
| 49 | 1.80 | 0.0337 | 0.1072 | 0.2158 | 0.0004 | 1.48 |
| 50 | 1.81 | 0.0247 | 0.0784 | 0.1577 | 0.0006 | 2.02 |
| 51 | 1.83 | 0.0292 | 0.0926 | 0.1864 | 0.0005 | 1.71 |
| 52 | 1.85 | 0.0459 | 0.1427 | 0.2866 | 0.0007 | 1.11 |
| 53 | 1.88 | 0.0305 | 0.0967 | 0.1947 | 0.0007 | 1.63 |
| 54 | 1.90 | 0.0343 | 0.1083 | 0.2178 | 0.0004 | 1.46 |
| 55 | 1.92 | 0.0281 | 0.0892 | 0.1795 | 0.0004 | 1.78 |
| 56 | 1.93 | 0.0359 | 0.1131 | 0.2273 | 0.0006 | 1.40 |
| 57 | 1.96 | 0.0349 | 0.1094 | 0.2199 | 0.0005 | 1.45 |
| 58 | 1.97 | 0.0364 | 0.1140 | 0.2291 | 0.0004 | 1.39 |
| 59 | 1.99 | 0.0294 | 0.0938 | 0.1888 | 0.0006 | 1.69 |
| 60 | 2.00 | 0.0328 | 0.1033 | 0.2076 | 0.0005 | 1.53 |
| 61 | 2.03 | 0.0377 | 0.1190 | 0.2393 | 0.0008 | 1.33 |
| 62 | 2.06 | 0.0308 | 0.0973 | 0.1957 | 0.0007 | 1.62 |
| 63 | 2.07 | 0.0432 | 0.1352 | 0.2717 | 0.0006 | 1.17 |
| 64 | 2.10 | 0.0393 | 0.1243 | 0.2500 | 0.0003 | 1.28 |
| 65 | 2.12 | 0.0312 | 0.0990 | 0.1993 | 0.0005 | 1.60 |
| 66 | 2.14 | 0.0362 | 0.1128 | 0.2266 | 0.0003 | 1.41 |
| 67 | 2.17 | 0.0404 | 0.1261 | 0.2532 | 0.0006 | 1.26 |
| 68 | 2.21 | 0.0377 | 0.1178 | 0.2366 | 0.0003 | 1.35 |
| 69 | 2.23 | 0.0363 | 0.1141 | 0.2293 | 0.0002 | 1.39 |
| 70 | 2.25 | 0.0429 | 0.1345 | 0.2701 | 0.0010 | 1.17 |
| 71 | 2.27 | 0.0409 | 0.1280 | 0.2571 | 0.0008 | 1.24 |
| 72 | 2.27 | 0.0366 | 0.1132 | 0.2271 | 0.0005 | 1.40 |
| 73 | 2.31 | 0.0516 | 0.1603 | 0.3219 | 0.0013 | 0.984 |
| 74 | 2.33 | 0.0402 | 0.1258 | 0.2529 | 0.0016 | 1.25 |
| 75 | 2.33 | 0.0453 | 0.1410 | 0.2832 | 0.0018 | 1.11 |
| 76 | 2.33 | 0.0473 | 0.1455 | 0.2918 | 0.0024 | 1.08 |
| 77 | 2.39 | 0.0458 | 0.1425 | 0.2862 | 0.0006 | 1.11 |
| 78 | 2.41 | 0.0520 | 0.1609 | 0.3228 | 0.0010 | 0.983 |
| 79 | 2.43 | 0.0440 | 0.1369 | 0.2749 | 0.0007 | 1.16 |
| 80 | 2.47 | 0.0477 | 0.1473 | 0.2955 | 0.0013 | 1.07 |
| 81 | 2.49 | 0.0531 | 0.1647 | 0.3306 | 0.0006 | 0.963 |
| 82 | 2.50 | 0.0555 | 0.1699 | 0.3407 | 0.0008 | 0.932 |
| 83 | 2.53 | 0.0494 | 0.1524 | 0.3058 | 0.0010 | 1.04 |
| 84 | 2.55 | 0.0537 | 0.1647 | 0.3302 | 0.0010 | 0.961 |
| 85 | 2.55 | 0.0458 | 0.1420 | 0.2850 | 0.0010 | 1.11 |
| 86 | 2.56 | 0.0512 | 0.1573 | 0.3155 | 0.0010 | 1.01 |
| 87 | 2.62 | 0.0557 | 0.1707 | 0.3421 | 0.0008 | 0.928 |
| 88 | 2.65 | 0.0572 | 0.1766 | 0.3543 | 0.0006 | 0.898 |
| 89 | 2.66 | 0.0482 | 0.1491 | 0.2992 | 0.0008 | 1.06 |
| 90 | 2.68 | 0.0568 | 0.1750 | 0.3511 | 0.0018 | 0.900 |
| 91 | 2.72 | 0.0570 | 0.1752 | 0.3514 | 0.0009 | 0.904 |
| 92 | 2.75 | 0.0643 | 0.1967 | 0.3942 | 0.0010 | 0.805 |
| 93 | 2.79 | 0.0613 | 0.1881 | 0.3771 | 0.0014 | 0.840 |
| 94 | 2.81 | 0.0593 | 0.1809 | 0.3625 | 0.0012 | 0.874 |
| 95 | 2.85 | 0.0637 | 0.1944 | 0.3895 | 0.0010 | 0.815 |
| 96 | 2.88 | 0.0667 | 0.2041 | 0.4091 | 0.0026 | 0.770 |
| 97 | 2.89 | 0.0639 | 0.1944 | 0.3893 | 0.0006 | 0.816 |
| 98 | 2.95 | 0.0695 | 0.2117 | 0.4242 | 0.0003 | 0.751 |
| 99 | 2.96 | 0.0616 | 0.1886 | 0.3781 | 0.0016 | 0.837 |
| 100 | 2.97 | 0.0631 | 0.1930 | 0.3868 | 0.0013 | 0.819 |
| 101 | 3.04 | 0.0727 | 0.2215 | 0.4439 | 0.0020 | 0.712 |
| 102 | 3.08 | 0.0790 | 0.2388 | 0.4782 | 0.0006 | 0.665 |
| 103 | 3.10 | 0.0693 | 0.2098 | 0.4200 | 0.0020 | 0.751 |
| 104 | 3.13 | 0.0600 | 0.1830 | 0.3668 | 0.0013 | 0.863 |
| 105 | 3.18 | 0.0681 | 0.2084 | 0.4177 | 0.0012 | 0.760 |
| 106 | 3.21 | 0.0682 | 0.2059 | 0.4121 | 0.0022 | 0.765 |
| 107 | 3.24 | 0.0875 | 0.2637 | 0.5277 | 0.0009 | 0.602 |
| 108 | 3.25 | 0.0634 | 0.1926 | 0.3859 | 0.0016 | 0.819 |
| 109 | 3.29 | 0.0553 | 0.1692 | 0.3392 | 0.0037 | 0.921 |
| 110 | 3.30 | 0.0566 | 0.1726 | 0.3460 | 0.0012 | 0.915 |
| 111 | 3.36 | 0.0686 | 0.2079 | 0.4164 | 0.0026 | 0.756 |
| 112 | 3.40 | 0.0629 | 0.1910 | 0.3826 | 0.0021 | 0.824 |
| 113 | 3.49 | 0.0733 | 0.2206 | 0.4416 | 0.0019 | 0.715 |
| 114 | 3.51 | 0.0671 | 0.2013 | 0.4027 | 0.0020 | 0.783 |
| 115 | 3.53 | 0.0730 | 0.2167 | 0.4331 | 0.0020 | 0.728 |
| 116 | 3.54 | 0.0728 | 0.2181 | 0.4362 | 0.0021 | 0.723 |
| 117 | 3.56 | 0.0657 | 0.1970 | 0.3942 | 0.0026 | 0.797 |
| 118 | 3.62 | 0.0589 | 0.1766 | 0.3532 | 0.0002 | 0.900 |
| 119 | 3.65 | 0.0569 | 0.1703 | 0.3406 | 0.0061 | 0.903 |
| 120 | 3.68 | 0.0699 | 0.2076 | 0.4148 | 0.0016 | 0.761 |
| 121 | 3.71 | 0.0547 | 0.1623 | 0.3243 | 0.0009 | 0.975 |
| 122 | 3.74 | 0.0606 | 0.1803 | 0.3605 | 0.0039 | 0.864 |
| 123 | 3.81 | 0.0608 | 0.1801 | 0.3598 | 0.0018 | 0.875 |
| 124 | 3.83 | 0.0672 | 0.1985 | 0.3964 | 0.0018 | 0.795 |
| 125 | 3.85 | 0.0634 | 0.1867 | 0.3729 | 0.0031 | 0.838 |
| 126 | 3.90 | 0.0626 | 0.1858 | 0.3713 | 0.0018 | 0.849 |
| 127 | 3.93 | 0.0488 | 0.1450 | 0.2899 | 0.0014 | 1.09 |
| 128 | 3.95 | 0.0727 | 0.2126 | 0.4243 | 0.0019 | 0.742 |
| 129 | 3.97 | 0.0838 | 0.2459 | 0.4909 | 0.0020 | 0.642 |
| 130 | 4.01 | 0.0794 | 0.2320 | 0.4630 | 0.0017 | 0.681 |
| 131 | 4.07 | 0.0734 | 0.2147 | 0.4284 | 0.0003 | 0.740 |
| 132 | 4.17 | 0.0601 | 0.1764 | 0.3521 | 0.0000 | 0.902 |
| 133 | 4.19 | 0.0681 | 0.2002 | 0.3996 | 0.0037 | 0.781 |
| 134 | 4.26 | 0.0656 | 0.1901 | 0.3789 | 0.0006 | 0.835 |
| 135 | 4.29 | 0.0620 | 0.1800 | 0.3590 | 0.0009 | 0.879 |
| 136 | 4.33 | 0.0664 | 0.1926 | 0.3841 | 0.0006 | 0.824 |
| 137 | 4.35 | 0.0742 | 0.2151 | 0.4288 | 0.0013 | 0.735 |
| 138 | 4.39 | 0.0758 | 0.2202 | 0.4391 | 0.0013 | 0.719 |
| 139 | 4.43 | 0.0610 | 0.1777 | 0.3545 | 0.0021 | 0.885 |
| 140 | 4.45 | 0.0906 | 0.2578 | 0.5130 | 0.0041 | 0.608 |
| 141 | 4.48 | 0.0744 | 0.2163 | 0.4313 | 0.0021 | 0.729 |
| 142 | 4.51 | 0.0786 | 0.2273 | 0.4530 | 0.0022 | 0.694 |
| 143 | 4.54 | 0.0789 | 0.2286 | 0.4557 | 0.0013 | 0.692 |
| 144 | 4.55 | 0.0821 | 0.2399 | 0.4789 | 0.0017 | 0.659 |
| 145 | 4.61 | 0.0678 | 0.1975 | 0.3940 | 0.0021 | 0.797 |
| 146 | 4.69 | 0.0716 | 0.2058 | 0.4099 | 0.0027 | 0.763 |
| 147 | 4.73 | 0.0765 | 0.2220 | 0.4428 | 0.0045 | 0.703 |
| 148 | 4.78 | 0.0663 | 0.1920 | 0.3829 | 0.0030 | 0.816 |
| 149 | 4.79 | 0.0663 | 0.1901 | 0.3787 | 0.0045 | 0.818 |
| 150 | 4.80 | 0.0678 | 0.1972 | 0.3933 | 0.0036 | 0.793 |
| 151 | 4.82 | 0.0715 | 0.2052 | 0.4088 | 0.0009 | 0.772 |
| 152 | 4.90 | 0.0683 | 0.1984 | 0.3956 | 0.0034 | 0.789 |
| 153 | 4.96 | 0.0662 | 0.1906 | 0.3799 | 0.0045 | 0.815 |
| 154 | 4.99 | 0.0592 | 0.1687 | 0.3358 | 0.0022 | 0.931 |
| 155 | 5.04 | 0.0561 | 0.1576 | 0.3132 | 0.0033 | 0.989 |
| 156 | 5.07 | 0.0574 | 0.1619 | 0.3219 | 0.0017 | 0.972 |
| 157 | 5.14 | 0.0567 | 0.1620 | 0.3224 | 0.0039 | 0.960 |
| 158 | 5.17 | 0.0649 | 0.1817 | 0.3608 | 0.0008 | 0.872 |
| 159 | 5.20 | 0.0643 | 0.1828 | 0.3636 | 0.0009 | 0.867 |
| 160 | 5.24 | 0.0652 | 0.1874 | 0.3734 | 0.0016 | 0.842 |
| 161 | 5.42 | 0.0903 | 0.2737 | 0.5486 | 0.0101 | 0.561 |
| 162 | 5.43 | 0.0751 | 0.2178 | 0.4344 | 0.0042 | 0.717 |
| 163 | 5.49 | 0.0569 | 0.1664 | 0.3323 | 0.0111 | 0.897 |
| 164 | 5.57 | 0.1058 | 0.3294 | 0.6621 | 0.0069 | 0.473 |
| 165 | 5.64 | 0.0721 | 0.2056 | 0.4094 | 0.0000 | 0.774 |
| 166 | 5.77 | 0.0927 | 0.2677 | 0.5336 | 0.0089 | 0.575 |
| 167 | 5.90 | 0.0977 | 0.2971 | 0.5957 | 0.0974 | 0.403 |
| 168 | 6.00 | 0.0989 | 0.2916 | 0.5825 | 0.0032 | 0.540 |
| 169 | 6.16 | 0.0604 | 0.1769 | 0.3532 | 0.0570 | 0.680 |
| 170 | 6.18 | 0.0755 | 0.2168 | 0.4320 | 0.0402 | 0.619 |
| 171 | 6.27 | 0.1099 | 0.3122 | 0.6214 | 0.0923 | 0.393 |
| 172 | 6.55 | 0.0603 | 0.1669 | 0.3310 | 0.2941 | 0.345 |
| 173 | 6.64 | 0.0680 | 0.1860 | 0.3685 | 0.0141 | 0.795 |
| 174 | 6.72 | 0.0598 | 0.1611 | 0.3187 | 0.1191 | 0.568 |
| 175 | 6.86 | 0.0742 | 0.2011 | 0.3979 | 0.0100 | 0.754 |
| 176 | 7.15 | 0.1053 | 0.2820 | 0.5571 | the rule fails | none |
| 177 | 7.33 | 0.0706 | 0.1844 | 0.3632 | 0.0000 | 0.863 |
| 178 | 7.48 | 0.1336 | 0.3483 | 0.6860 | 0.2881 | 0.250 |
| 179 | 7.51 | 0.1085 | 0.2799 | 0.5506 | 0.0323 | 0.510 |
| 180 | 7.85 | 0.0647 | 0.1671 | 0.3287 | 0.2935 | 0.346 |

Over the whole mesh at 300 K, with the branches numbered by frequency and the means weighted by heat capacity:

| Branch | Mean THz | Heat capacity (kJ/(m³ K)) | Mean speed (km/s) | Mean width (THz) | Particle conductivity (mW/(m K)) |
| --- | --- | --- | --- | --- | --- |
| 1 | 0.45 | 7.3 | 1.018 | 0.0451 | 19.2 |
| 2 | 0.53 | 7.6 | 0.978 | 0.0335 | 29.2 |
| 3 | 0.62 | 7.6 | 0.666 | 0.0484 | 10.0 |
| 4 | 0.68 | 7.7 | 0.557 | 0.0477 | 5.8 |
| 5 | 0.73 | 7.7 | 0.445 | 0.0496 | 2.3 |
| 6 | 0.77 | 7.7 | 0.384 | 0.0518 | 1.7 |
| 7 | 0.81 | 7.7 | 0.311 | 0.0555 | 1.0 |
| 8 | 0.85 | 7.7 | 0.312 | 0.0554 | 1.0 |
| 9 | 0.89 | 7.7 | 0.269 | 0.0584 | 0.7 |
| 10 | 0.92 | 7.7 | 0.256 | 0.0561 | 0.6 |
| 11 | 0.94 | 7.7 | 0.235 | 0.0571 | 0.6 |
| 12 | 0.97 | 7.7 | 0.218 | 0.0602 | 0.4 |
| 13 | 1.00 | 7.7 | 0.224 | 0.0603 | 0.5 |
| 14 | 1.03 | 7.7 | 0.189 | 0.0618 | 0.3 |
| 15 | 1.06 | 7.7 | 0.216 | 0.0626 | 0.4 |
| 16 | 1.08 | 7.7 | 0.194 | 0.0596 | 0.3 |
| 17 | 1.11 | 7.7 | 0.167 | 0.0634 | 0.2 |
| 18 | 1.13 | 7.7 | 0.196 | 0.0629 | 0.3 |
| 19 | 1.15 | 7.7 | 0.185 | 0.0648 | 0.3 |
| 20 | 1.18 | 7.7 | 0.177 | 0.0652 | 0.2 |
| 21 | 1.20 | 7.7 | 0.184 | 0.0650 | 0.3 |
| 22 | 1.23 | 7.7 | 0.144 | 0.0671 | 0.2 |
| 23 | 1.25 | 7.7 | 0.150 | 0.0673 | 0.2 |
| 24 | 1.27 | 7.7 | 0.145 | 0.0677 | 0.2 |
| 25 | 1.29 | 7.7 | 0.164 | 0.0678 | 0.2 |
| 26 | 1.32 | 7.7 | 0.152 | 0.0676 | 0.2 |
| 27 | 1.34 | 7.7 | 0.169 | 0.0689 | 0.2 |
| 28 | 1.36 | 7.7 | 0.148 | 0.0737 | 0.2 |
| 29 | 1.38 | 7.7 | 0.133 | 0.0759 | 0.1 |
| 30 | 1.41 | 7.7 | 0.186 | 0.0778 | 0.2 |
| 31 | 1.43 | 7.7 | 0.142 | 0.0804 | 0.1 |
| 32 | 1.45 | 7.7 | 0.146 | 0.0819 | 0.1 |
| 33 | 1.47 | 7.7 | 0.148 | 0.0833 | 0.1 |
| 34 | 1.49 | 7.7 | 0.135 | 0.0899 | 0.1 |
| 35 | 1.51 | 7.6 | 0.145 | 0.0841 | 0.1 |
| 36 | 1.53 | 7.6 | 0.127 | 0.0838 | 0.1 |
| 37 | 1.55 | 7.6 | 0.144 | 0.0886 | 0.1 |
| 38 | 1.57 | 7.6 | 0.157 | 0.0878 | 0.1 |
| 39 | 1.59 | 7.6 | 0.137 | 0.0921 | 0.1 |
| 40 | 1.61 | 7.6 | 0.157 | 0.0894 | 0.1 |
| 41 | 1.63 | 7.6 | 0.127 | 0.0937 | 0.1 |
| 42 | 1.66 | 7.6 | 0.140 | 0.0915 | 0.1 |
| 43 | 1.67 | 7.6 | 0.129 | 0.0905 | 0.1 |
| 44 | 1.69 | 7.6 | 0.129 | 0.0897 | 0.1 |
| 45 | 1.71 | 7.6 | 0.141 | 0.0879 | 0.1 |
| 46 | 1.73 | 7.6 | 0.136 | 0.0920 | 0.1 |
| 47 | 1.76 | 7.6 | 0.143 | 0.0954 | 0.1 |
| 48 | 1.78 | 7.6 | 0.129 | 0.0946 | 0.1 |
| 49 | 1.80 | 7.6 | 0.143 | 0.0992 | 0.1 |
| 50 | 1.82 | 7.6 | 0.134 | 0.0996 | 0.1 |
| 51 | 1.84 | 7.6 | 0.133 | 0.1000 | 0.1 |
| 52 | 1.86 | 7.6 | 0.139 | 0.0988 | 0.1 |
| 53 | 1.88 | 7.6 | 0.155 | 0.1040 | 0.1 |
| 54 | 1.90 | 7.6 | 0.144 | 0.1021 | 0.1 |
| 55 | 1.92 | 7.6 | 0.165 | 0.1025 | 0.1 |
| 56 | 1.94 | 7.6 | 0.147 | 0.1027 | 0.1 |
| 57 | 1.96 | 7.6 | 0.129 | 0.0996 | 0.1 |
| 58 | 1.98 | 7.6 | 0.134 | 0.1037 | 0.1 |
| 59 | 2.01 | 7.6 | 0.126 | 0.1006 | 0.1 |
| 60 | 2.02 | 7.6 | 0.119 | 0.1078 | 0.1 |
| 61 | 2.05 | 7.6 | 0.112 | 0.1090 | 0.1 |
| 62 | 2.06 | 7.6 | 0.134 | 0.1134 | 0.1 |
| 63 | 2.08 | 7.6 | 0.151 | 0.1159 | 0.1 |
| 64 | 2.11 | 7.6 | 0.146 | 0.1157 | 0.1 |
| 65 | 2.13 | 7.6 | 0.138 | 0.1201 | 0.1 |
| 66 | 2.16 | 7.6 | 0.134 | 0.1268 | 0.1 |
| 67 | 2.18 | 7.6 | 0.161 | 0.1216 | 0.1 |
| 68 | 2.20 | 7.6 | 0.122 | 0.1209 | 0.1 |
| 69 | 2.22 | 7.6 | 0.124 | 0.1243 | 0.1 |
| 70 | 2.25 | 7.6 | 0.108 | 0.1272 | 0.0 |
| 71 | 2.27 | 7.6 | 0.104 | 0.1303 | 0.0 |
| 72 | 2.29 | 7.6 | 0.132 | 0.1336 | 0.1 |
| 73 | 2.31 | 7.6 | 0.115 | 0.1388 | 0.0 |
| 74 | 2.33 | 7.6 | 0.118 | 0.1429 | 0.0 |
| 75 | 2.35 | 7.6 | 0.131 | 0.1418 | 0.1 |
| 76 | 2.38 | 7.6 | 0.159 | 0.1444 | 0.1 |
| 77 | 2.40 | 7.6 | 0.130 | 0.1485 | 0.1 |
| 78 | 2.42 | 7.6 | 0.146 | 0.1469 | 0.1 |
| 79 | 2.45 | 7.6 | 0.119 | 0.1505 | 0.0 |
| 80 | 2.47 | 7.6 | 0.127 | 0.1500 | 0.1 |
| 81 | 2.49 | 7.6 | 0.146 | 0.1553 | 0.1 |
| 82 | 2.52 | 7.6 | 0.147 | 0.1538 | 0.1 |
| 83 | 2.54 | 7.6 | 0.144 | 0.1502 | 0.1 |
| 84 | 2.56 | 7.6 | 0.143 | 0.1542 | 0.1 |
| 85 | 2.59 | 7.6 | 0.147 | 0.1626 | 0.1 |
| 86 | 2.61 | 7.6 | 0.180 | 0.1712 | 0.1 |
| 87 | 2.64 | 7.6 | 0.156 | 0.1704 | 0.1 |
| 88 | 2.67 | 7.6 | 0.129 | 0.1756 | 0.0 |
| 89 | 2.69 | 7.6 | 0.165 | 0.1734 | 0.1 |
| 90 | 2.72 | 7.6 | 0.180 | 0.1856 | 0.1 |
| 91 | 2.75 | 7.6 | 0.171 | 0.1860 | 0.1 |
| 92 | 2.78 | 7.6 | 0.156 | 0.1863 | 0.1 |
| 93 | 2.80 | 7.6 | 0.136 | 0.1877 | 0.0 |
| 94 | 2.83 | 7.6 | 0.144 | 0.1902 | 0.1 |
| 95 | 2.86 | 7.6 | 0.144 | 0.1984 | 0.0 |
| 96 | 2.88 | 7.6 | 0.121 | 0.1967 | 0.0 |
| 97 | 2.90 | 7.6 | 0.119 | 0.2080 | 0.0 |
| 98 | 2.93 | 7.5 | 0.130 | 0.2070 | 0.0 |
| 99 | 2.97 | 7.5 | 0.151 | 0.2023 | 0.1 |
| 100 | 2.99 | 7.5 | 0.178 | 0.2016 | 0.1 |
| 101 | 3.03 | 7.5 | 0.136 | 0.2093 | 0.0 |
| 102 | 3.07 | 7.5 | 0.157 | 0.2125 | 0.1 |
| 103 | 3.10 | 7.5 | 0.159 | 0.2098 | 0.1 |
| 104 | 3.13 | 7.5 | 0.155 | 0.2023 | 0.1 |
| 105 | 3.16 | 7.5 | 0.183 | 0.1981 | 0.1 |
| 106 | 3.20 | 7.5 | 0.174 | 0.2036 | 0.1 |
| 107 | 3.22 | 7.5 | 0.140 | 0.2010 | 0.1 |
| 108 | 3.25 | 7.5 | 0.153 | 0.1955 | 0.1 |
| 109 | 3.29 | 7.5 | 0.167 | 0.1926 | 0.1 |
| 110 | 3.33 | 7.5 | 0.152 | 0.1907 | 0.1 |
| 111 | 3.36 | 7.5 | 0.180 | 0.1959 | 0.1 |
| 112 | 3.40 | 7.5 | 0.207 | 0.2008 | 0.1 |
| 113 | 3.43 | 7.5 | 0.216 | 0.2062 | 0.1 |
| 114 | 3.47 | 7.5 | 0.153 | 0.2052 | 0.1 |
| 115 | 3.49 | 7.5 | 0.169 | 0.2075 | 0.1 |
| 116 | 3.52 | 7.5 | 0.141 | 0.2131 | 0.0 |
| 117 | 3.55 | 7.5 | 0.150 | 0.2118 | 0.1 |
| 118 | 3.59 | 7.5 | 0.165 | 0.2001 | 0.1 |
| 119 | 3.64 | 7.5 | 0.125 | 0.1978 | 0.0 |
| 120 | 3.69 | 7.5 | 0.151 | 0.1955 | 0.1 |
| 121 | 3.73 | 7.5 | 0.130 | 0.1847 | 0.0 |
| 122 | 3.76 | 7.5 | 0.136 | 0.1863 | 0.0 |
| 123 | 3.80 | 7.5 | 0.111 | 0.1935 | 0.0 |
| 124 | 3.83 | 7.5 | 0.145 | 0.2123 | 0.1 |
| 125 | 3.86 | 7.4 | 0.147 | 0.2040 | 0.1 |
| 126 | 3.90 | 7.4 | 0.168 | 0.1968 | 0.1 |
| 127 | 3.94 | 7.4 | 0.117 | 0.2124 | 0.0 |
| 128 | 3.98 | 7.4 | 0.174 | 0.1896 | 0.1 |
| 129 | 4.02 | 7.4 | 0.183 | 0.1980 | 0.1 |
| 130 | 4.05 | 7.4 | 0.161 | 0.2078 | 0.1 |
| 131 | 4.10 | 7.4 | 0.161 | 0.1979 | 0.1 |
| 132 | 4.15 | 7.4 | 0.174 | 0.1911 | 0.1 |
| 133 | 4.20 | 7.4 | 0.170 | 0.1911 | 0.1 |
| 134 | 4.24 | 7.4 | 0.186 | 0.1998 | 0.1 |
| 135 | 4.28 | 7.4 | 0.178 | 0.1991 | 0.1 |
| 136 | 4.31 | 7.4 | 0.134 | 0.2048 | 0.0 |
| 137 | 4.34 | 7.4 | 0.149 | 0.2142 | 0.0 |
| 138 | 4.37 | 7.4 | 0.160 | 0.2279 | 0.0 |
| 139 | 4.42 | 7.4 | 0.167 | 0.2173 | 0.1 |
| 140 | 4.45 | 7.4 | 0.142 | 0.2280 | 0.0 |
| 141 | 4.49 | 7.4 | 0.194 | 0.2306 | 0.1 |
| 142 | 4.53 | 7.4 | 0.220 | 0.2407 | 0.1 |
| 143 | 4.57 | 7.4 | 0.215 | 0.2286 | 0.1 |
| 144 | 4.60 | 7.3 | 0.191 | 0.2276 | 0.1 |
| 145 | 4.65 | 7.3 | 0.186 | 0.2250 | 0.1 |
| 146 | 4.69 | 7.3 | 0.216 | 0.2109 | 0.1 |
| 147 | 4.73 | 7.3 | 0.212 | 0.2031 | 0.1 |
| 148 | 4.77 | 7.3 | 0.158 | 0.2027 | 0.1 |
| 149 | 4.80 | 7.3 | 0.189 | 0.2079 | 0.1 |
| 150 | 4.84 | 7.3 | 0.169 | 0.1997 | 0.1 |
| 151 | 4.88 | 7.3 | 0.202 | 0.1936 | 0.1 |
| 152 | 4.93 | 7.3 | 0.202 | 0.1945 | 0.1 |
| 153 | 4.96 | 7.3 | 0.188 | 0.1852 | 0.1 |
| 154 | 5.00 | 7.3 | 0.212 | 0.1812 | 0.1 |
| 155 | 5.05 | 7.3 | 0.190 | 0.1777 | 0.1 |
| 156 | 5.10 | 7.3 | 0.226 | 0.1781 | 0.1 |
| 157 | 5.14 | 7.3 | 0.170 | 0.1801 | 0.1 |
| 158 | 5.22 | 7.3 | 0.295 | 0.1819 | 0.2 |
| 159 | 5.29 | 7.2 | 0.342 | 0.1888 | 0.3 |
| 160 | 5.37 | 7.2 | 0.421 | 0.2062 | 0.5 |
| 161 | 5.43 | 7.2 | 0.276 | 0.2327 | 0.2 |
| 162 | 5.48 | 7.2 | 0.176 | 0.2166 | 0.1 |
| 163 | 5.52 | 7.2 | 0.234 | 0.2419 | 0.1 |
| 164 | 5.59 | 7.2 | 0.182 | 0.2863 | 0.1 |
| 165 | 5.68 | 7.2 | 0.189 | 0.2218 | 0.1 |
| 166 | 5.79 | 7.2 | 0.312 | 0.2464 | 0.2 |
| 167 | 5.90 | 7.1 | 0.133 | 0.3614 | 0.0 |
| 168 | 6.03 | 7.1 | 0.188 | 0.3142 | 0.1 |
| 169 | 6.18 | 7.1 | 0.112 | 0.2719 | 0.0 |
| 170 | 6.22 | 7.1 | 0.162 | 0.2556 | 0.0 |
| 171 | 6.28 | 7.1 | 0.145 | 0.3748 | 0.0 |
| 172 | 6.56 | 7.0 | 0.066 | 0.3632 | 0.0 |
| 173 | 6.68 | 7.0 | 0.167 | 0.2345 | 0.1 |
| 174 | 6.74 | 7.0 | 0.126 | 0.3358 | 0.0 |
| 175 | 6.90 | 7.0 | 0.166 | 0.3064 | 0.0 |
| 176 | 7.16 | 6.9 | 0.031 | the rule fails | 0.0 |
| 177 | 7.35 | 6.9 | 0.050 | 0.7939 | 0.0 |
| 178 | 7.49 | 6.8 | 0.083 | 0.5639 | 0.0 |
| 179 | 7.55 | 6.8 | 0.129 | 0.4417 | 0.0 |
| 180 | 7.87 | 6.7 | 0.101 | 0.5909 | 0.0 |

The heat capacity comes to 1.35 MJ/(m³ K), and the last column to 0.0890 W/(m K). The mean mode moves at 0.18 km/s and has a width of 0.17 THz, against a mean spacing between branches of 7.89/180 = 0.044 THz. Weighted by the particle conductivity, the median speed is 1.36 km/s, the median lifetime 5.1 ps and the median mean free path 8.4 nm.

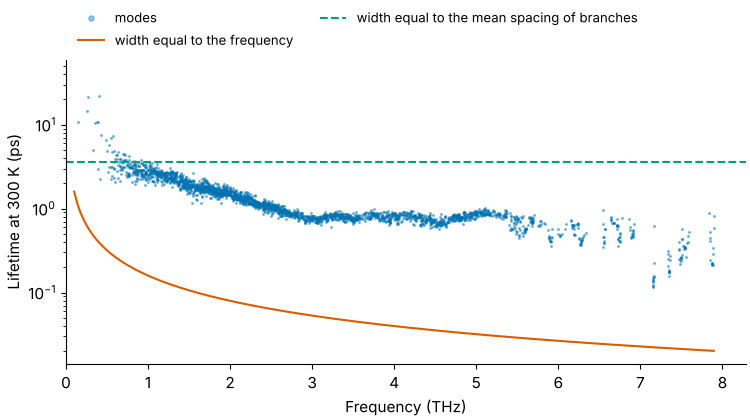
The lifetimes at 300 K of 2,500 modes of S445, picked at random from the mesh's distinct wave vectors. Modes below the dashed line overlap their neighbours, as do some above it where branches crowd. Below the solid line a mode would hardly oscillate, and none of those drawn lies there. The short lifetimes in flat branches from 7.2 THz up are probably artefacts of the rule for isotopes, which fails there.

#### The conductivity

Conductivities are in W/(m K). x, y and z are the Cartesian axes in which the conventional cell's unit vectors are a = (1.000, 0.000, −0.001), b = (−0.078, 0.997, 0.000), c = (−0.228, −0.417, 0.880).

| T (K) | xx | yy | zz | yz | xz | xy | Mean as particles | Mean between branches | Mean in total | Width ÷ frequency, capped at 100%, mean by heat capacity |
| --- | --- | --- | --- | --- | --- | --- | --- | --- | --- | --- |
| 50 | 0.861 | 0.794 | 0.448 | 0.018 | 0.056 | −0.157 | 0.612 | 0.089 | 0.701 | 0.8% |
| 100 | 0.516 | 0.457 | 0.340 | −0.007 | 0.043 | −0.086 | 0.274 | 0.163 | 0.437 | 1.8% |
| 150 | 0.429 | 0.373 | 0.318 | −0.014 | 0.039 | −0.067 | 0.180 | 0.194 | 0.373 | 2.7% |
| 200 | 0.388 | 0.335 | 0.307 | −0.016 | 0.036 | −0.058 | 0.134 | 0.209 | 0.343 | 3.6% |
| 300 | 0.346 | 0.299 | 0.296 | −0.017 | 0.032 | −0.048 | 0.089 | 0.225 | 0.314 | 5.4% |
| 400 | 0.325 | 0.282 | 0.289 | −0.017 | 0.029 | −0.042 | 0.067 | 0.232 | 0.299 | 7.2% |
| 500 | 0.312 | 0.273 | 0.285 | −0.017 | 0.027 | −0.038 | 0.053 | 0.236 | 0.290 | 9.0% |
| 600 | 0.303 | 0.267 | 0.281 | −0.016 | 0.024 | −0.035 | 0.044 | 0.239 | 0.284 | 10.8% |
| 750 | 0.294 | 0.261 | 0.277 | −0.015 | 0.022 | −0.031 | 0.036 | 0.242 | 0.277 | 13.5% |
| 900 | 0.287 | 0.257 | 0.274 | −0.014 | 0.019 | −0.028 | 0.030 | 0.243 | 0.273 | 16.2% |

At 300 K the principal values are 0.269, 0.282 and 0.390, and the terms between branches give 72% of the mean. From 300 to 600 K the mean goes as T to the power −0.15, where particles with a classical heat capacity would give −1. The value at 50 K hangs on few modes, and is the least sure.

With the heat capacity C, the mean conductivity gives the diffusivity κ/C, which sets how fast a change of temperature spreads, and the effusivity √(κC), which sets how much heat a surface takes up.

| T (K) | κ (W/(m K)) | C (MJ/(m³ K)) | Diffusivity (mm²/s) | Effusivity (W √s/(m² K)) |
| --- | --- | --- | --- | --- |
| 100 | 0.437 | 1.13 | 0.388 | 700 |
| 300 | 0.314 | 1.35 | 0.233 | 650 |
| 600 | 0.284 | 1.37 | 0.206 | 620 |

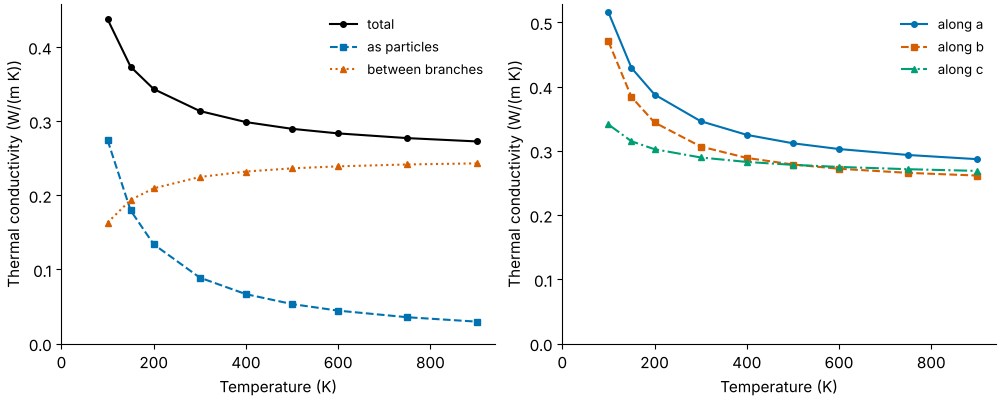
The lattice's thermal conductivity of S445, from the first run (on a mesh, with Lorentzian lines), as the mean over directions with its two parts (left), and in total along the conventional cell's axes (right).

#### Which phonons carry it

| Frequency (THz) | Particle conductivity at 300 K (mW/(m K)) |
| --- | --- |
| 0.00 to 0.39 | 24.5 |
| 0.39 to 0.79 | 43.3 |
| 0.79 to 1.18 | 7.4 |
| 1.18 to 1.58 | 2.9 |
| 1.58 to 1.97 | 1.9 |
| 1.97 to 2.37 | 1.2 |
| 2.37 to 2.76 | 1.1 |
| 2.76 to 3.16 | 0.7 |
| 3.16 to 3.55 | 0.9 |
| 3.55 to 3.95 | 0.5 |
| 3.95 to 4.34 | 0.7 |
| 4.34 to 4.74 | 0.8 |
| 4.74 to 5.13 | 0.9 |
| 5.13 to 5.53 | 1.4 |
| 5.53 to 5.92 | 0.4 |
| 5.92 to 6.32 | 0.2 |
| 6.32 to 6.71 | 0.1 |
| 6.71 to 7.11 | 0.1 |
| 7.11 to 7.50 | 0.0 |
| 7.50 to 7.90 | 0.0 |

| Mean free path up to (nm) | Share of the particle conductivity |
| --- | --- |
| 0.12 | 1.3% |
| 0.24 | 6.9% |
| 0.48 | 13.8% |
| 0.96 | 19.9% |
| 1.9 | 26.7% |
| 3.9 | 34.1% |
| 7.7 | 47.3% |
| 15 | 70.4% |
| 31 | 89.4% |

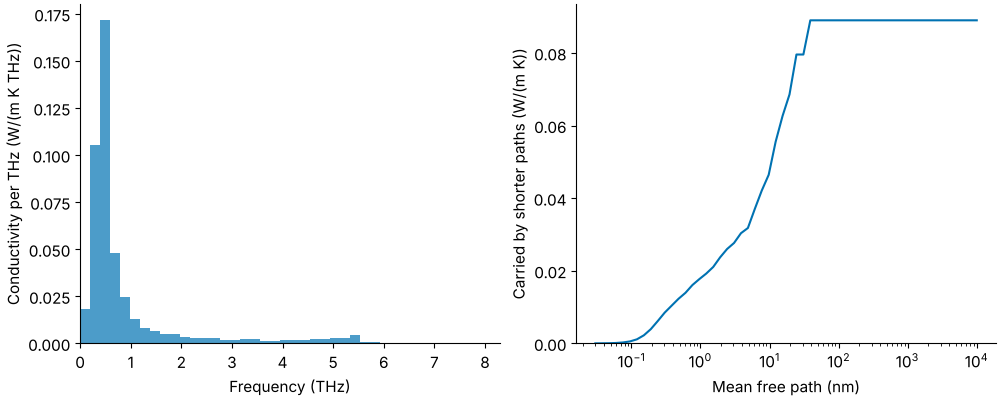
Which phonons of S445 carry the particle part of the conductivity at 300 K, by frequency (left) and accumulated over mean free path (right). Half of it comes from under 0.5 THz, and half from paths shorter than 8.4 nm.

Walls a distance L apart add a rate of about v/L to each mode. This is the mean conductivity with them, taking the terms between branches as unchanged, beside that of an isotopically pure crystal.

| T (K) | Large crystal | L = 10 nm | L = 30 nm | L = 100 nm | L = 1,000 nm | No isotopes |
| --- | --- | --- | --- | --- | --- | --- |
| 100 | 0.437 | 0.266 | 0.317 | 0.374 | 0.428 | 0.439 |
| 300 | 0.314 | 0.277 | 0.293 | 0.305 | 0.313 | 0.314 |
| 600 | 0.284 | 0.271 | 0.277 | 0.281 | 0.283 | 0.284 |

#### Convergence

At 300 K, as means over directions in W/(m K):

| Run | Wave vectors | Range of the constants (Å) | As particles | Between branches | Total |
| --- | --- | --- | --- | --- | --- |
| Main | 60 | 6.75 | 0.089 | 0.225 | 0.314 |
| Coarser mesh | 36 | 6.75 | 0.070 | 0.226 | 0.296 |
| Coarser mesh and shorter range | 36 | 5.53 | 0.070 | 0.225 | 0.295 |

The runs' differences give an error bar on the mean at 300 K. Where the finer mesh gives more, what a mesh misses is taken to go as its spacing.

| Source | Arithmetic | Change (W/(m K)) |
| --- | --- | --- |
| Mesh, carried on to an endless one | (0.314 − 0.296)/(∛(60/36) − 1) | 0.097 |
| Range of the constants | 0.295 − 0.296 | −0.001 |

The root of the sum of their squares is 0.097 W/(m K).

A finite mesh misses the longest sound waves, and relaxation times treat collisions that keep the crystal momentum as if they resisted the flow. Both tend to make the value too low, and leaving out four-phonon scattering and defects makes it too high.

### The polymorph's values

At 300 K the mean is 0.31 ± 0.10 W/(m K). That bar is the mean's alone, and covers the mesh and the range of the third-order constants, but those constants weren't tested against DFT for S445. It doesn't cover the harmonic supercell's size, four-phonon scattering, the shift of frequencies with temperature or defects, which may matter more.

At 300 K S445 conducts 0.346, 0.307 and 0.290 W/(m K) along its conventional axes a, b and c. Half of its particle part comes from mean free paths under 8.4 nm, and grains of 30 nm would bring the mean down to 0.293 W/(m K).

With the force constants interpolated between the supercell's own wave vectors, S445 has imaginary modes down to 0.10i THz, which are left out of any sum that meets them. At q = (0, 0, 1/5) in the conventional cell's reciprocal axes, interpolation gives 0.10i THz, and a supercell that holds that wave vector gives 0.17 THz. So that mode is an artefact of the interpolation. The potential has no spins, so magnetic order, its heat capacity and its coupling to the lattice are left out. In S445 47% of the rms force at 600 K isn't harmonic, so its values at that temperature and above are rough. No separate long-range electric term is added to the phonons, so the splitting of longitudinal from transverse optical modes is missing at Γ and rough near it. The values are for a perfect crystal, and assume that the phase survives at each temperature.



## Inelastic neutron scattering of polymorph S445

The phonons here are calculated in the learned interatomic potential that was used for the structure search.

A neutron that creates a phonon loses that phonon's energy, so the scattering at each momentum transfer Q maps the spectrum. For one mode of angular frequency ω and eigenvector e, the strength is |Σ b·exp(−Q·U·Q/2)·(Q·e)/√m|²·(n + 1)·ħ/(2ω). Σ runs over the primitive cell's N atoms, b is the natural element's coherent scattering length in pymatgen's table, U the atom's mean square displacement, m its mass and n the mode's occupation. The dynamical matrix is taken at Q with the atoms' positions in its phases, so e already holds the phase factor through which the atoms interfere. S(Q, E) is the sum of the strengths in an energy bin, averaged over the directions of Q, and divided by N and by the bin's width. Modes under 0.1 THz are left out.

### Polymorph S445

The phonons are the learned potential's, from a supercell of 300 atoms. In each of 40 shells of Q, 0.25 1/Å thick, 100 vectors were drawn at random. The table gives S(Q, E) in thousandths of fm² per meV and atom, averaged over ranges of Q in 1/Å. Empty rows are skipped. Below the optical modes the scattering comes from few of the vectors, and is the least sure. Warming fills the low modes, but its thermal factor also weakens every one-phonon line, so the warm spectrum can lie under the cold one at high energies.

| Energy (meV) | 20 K, Q 0 to 2 | 20 K, Q 2 to 4 | 20 K, Q 4 to 6 | 20 K, Q 6 to 8 | 20 K, Q 8 to 10 | 300 K, Q 2 to 10 |
| --- | --- | --- | --- | --- | --- | --- |
| 0.0 to 0.8 | 1.4 | 15.7 | 68.4 | 168.5 | 305.9 | 580.3 |
| 0.8 to 1.7 | 2.5 | 57.3 | 127.5 | 173.2 | 361.3 | 698.9 |
| 1.7 to 2.5 | 4.7 | 73.8 | 161.8 | 299.0 | 517.6 | 776.7 |
| 2.5 to 3.4 | 8.4 | 110.1 | 294.9 | 525.4 | 778.9 | 1090.3 |
| 3.4 to 4.2 | 10.7 | 126.7 | 318.5 | 586.1 | 853.2 | 1019.6 |
| 4.2 to 5.1 | 12.5 | 120.3 | 307.8 | 541.6 | 826.4 | 843.5 |
| 5.1 to 5.9 | 11.8 | 115.5 | 285.1 | 514.1 | 755.7 | 698.1 |
| 5.9 to 6.8 | 11.8 | 109.8 | 268.5 | 480.7 | 729.1 | 590.0 |
| 6.8 to 7.6 | 10.8 | 97.7 | 245.0 | 423.3 | 648.2 | 479.4 |
| 7.6 to 8.5 | 10.2 | 83.6 | 214.8 | 384.3 | 564.1 | 387.8 |
| 8.5 to 9.3 | 8.4 | 72.2 | 181.8 | 320.2 | 475.3 | 308.1 |
| 9.3 to 10.2 | 8.2 | 66.5 | 166.0 | 297.3 | 454.3 | 271.7 |
| 10.2 to 11.0 | 6.9 | 53.9 | 134.9 | 239.7 | 353.5 | 206.1 |
| 11.0 to 11.9 | 6.5 | 48.3 | 120.9 | 219.0 | 329.3 | 178.7 |
| 11.9 to 12.7 | 5.0 | 35.8 | 92.6 | 172.3 | 258.1 | 133.4 |
| 12.7 to 13.6 | 4.9 | 33.8 | 87.7 | 154.2 | 236.0 | 118.9 |
| 13.6 to 14.4 | 4.4 | 31.1 | 79.4 | 142.3 | 209.0 | 106.2 |
| 14.4 to 15.3 | 3.7 | 23.6 | 61.7 | 115.1 | 168.4 | 82.0 |
| 15.3 to 16.1 | 4.2 | 25.4 | 66.3 | 120.4 | 174.5 | 81.8 |
| 16.1 to 17.0 | 3.6 | 20.6 | 54.2 | 95.1 | 146.4 | 64.8 |
| 17.0 to 17.8 | 3.4 | 18.4 | 48.1 | 89.1 | 132.5 | 58.9 |
| 17.8 to 18.7 | 4.0 | 20.7 | 52.7 | 97.5 | 144.8 | 62.3 |
| 18.7 to 19.5 | 3.3 | 17.4 | 43.9 | 84.5 | 126.3 | 51.4 |
| 19.5 to 20.4 | 3.5 | 16.6 | 43.4 | 82.3 | 121.1 | 48.4 |
| 20.4 to 21.2 | 2.9 | 15.0 | 37.5 | 70.7 | 107.1 | 41.1 |
| 21.2 to 22.1 | 1.7 | 8.8 | 23.1 | 43.0 | 64.8 | 24.6 |
| 22.1 to 22.9 | 2.0 | 9.6 | 27.9 | 50.4 | 76.4 | 27.0 |
| 22.9 to 23.8 | 1.4 | 6.0 | 16.7 | 30.7 | 48.3 | 15.9 |
| 23.8 to 24.6 | 1.0 | 4.6 | 14.3 | 26.6 | 38.2 | 12.6 |
| 24.6 to 25.5 | 0.6 | 2.6 | 6.9 | 13.9 | 20.9 | 6.6 |
| 25.5 to 26.3 | 1.6 | 6.7 | 19.5 | 36.7 | 54.7 | 16.6 |
| 26.3 to 27.2 | 0.5 | 1.5 | 4.8 | 9.3 | 13.4 | 4.0 |
| 27.2 to 28.0 | 1.1 | 4.3 | 13.5 | 24.9 | 34.5 | 10.5 |
| 28.0 to 28.9 | 0.6 | 2.0 | 6.1 | 12.2 | 17.7 | 5.1 |
| 28.9 to 29.7 | 0.5 | 1.8 | 6.0 | 10.6 | 15.6 | 4.4 |
| 29.7 to 30.6 | 0.5 | 1.8 | 5.5 | 10.2 | 14.9 | 4.1 |
| 30.6 to 31.4 | 1.0 | 3.4 | 11.6 | 20.2 | 28.9 | 8.2 |
| 32.3 to 33.1 | 0.5 | 1.6 | 5.5 | 9.4 | 14.1 | 3.8 |

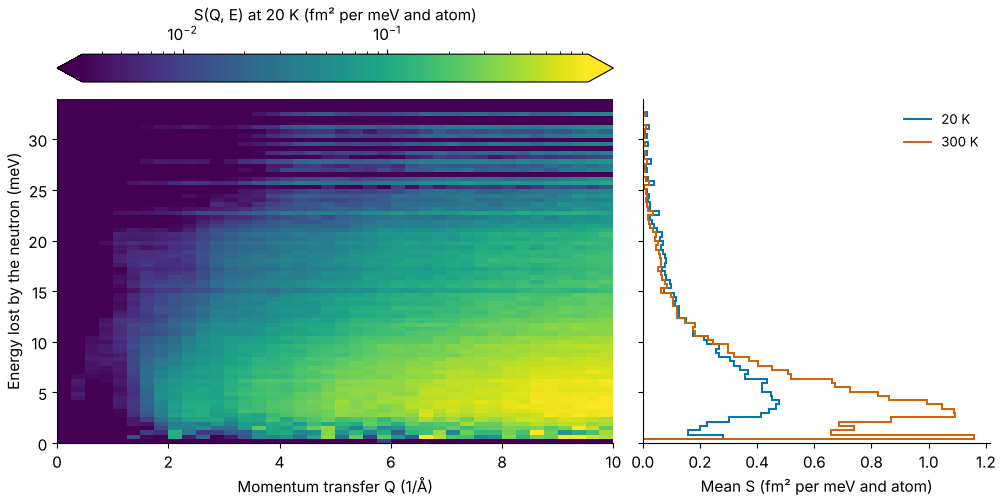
The coherent one-phonon scattering by a powder of S445 at 20 K (left, on a logarithmic scale), and its mean over Q from 2 to 10 1/Å at two temperatures (right). The speckle comes from sampling 100 vectors in each shell of Q.

These are the peaks of the mean spectrum at 20 K. A peak is a bin, 0.42 meV wide, that stands over three combined standard errors above the dip between it and any higher one. The search starts after the first bin that lies wholly above 0.1 THz, and at most the ten highest are listed.

| Energy (meV) | THz | S (fm² per meV and atom) | Standard error of S over ten batches of directions |
| --- | --- | --- | --- |
| 4.0 | 0.97 | 0.4773 | ±0.0050 |
| 6.2 | 1.49 | 0.4360 | ±0.0040 |
| 15.5 | 3.75 | 0.0993 | ±0.0009 |
| 18.0 | 4.36 | 0.0816 | ±0.0014 |
| 19.7 | 4.77 | 0.0725 | ±0.0010 |
| 20.6 | 4.98 | 0.0656 | ±0.0009 |
| 22.7 | 5.49 | 0.0553 | ±0.0008 |
| 25.7 | 6.21 | 0.0409 | ±0.0008 |
| 27.8 | 6.72 | 0.0272 | ±0.0006 |
| 31.2 | 7.54 | 0.0234 | ±0.0005 |

### Limits

As a test, six supercells were drawn from the harmonic phonons' own distribution of displacements, with zero-point motion. This is the rms force that the harmonic constants miss in them, as a share of the whole, at the first of 100, 300 and 600 K where it passes 40%. A large share need not shift an element's mean frequency much.

| T (K) | All atoms of S445 | Zn | Br | La | Ce | Pb |
| --- | --- | --- | --- | --- | --- | --- |
| 600 | 47% | 43% | 45% | 47% | 37% | 59% |

The bars cover the sampling alone. Incoherent scattering, absorption, scattering by several phonons and the modes' widths are left out, as is which Q and E an instrument can reach. With the force constants interpolated between the supercell's own wave vectors, S445 has imaginary modes down to 0.10i THz, which are left out of any sum that meets them. At q = (0, 0, 1/5) in the conventional cell's reciprocal axes, interpolation gives 0.10i THz, and a supercell that holds that wave vector gives 0.17 THz. So that mode is an artefact of the interpolation. In S445 47% of the rms force at 600 K isn't harmonic, so its values at that temperature and above are rough. No separate long-range electric term is added to the phonons, so the splitting of longitudinal from transverse optical modes is missing at Γ and rough near it. The potential has no spins, and magnetic scattering is left out.

## Powder patterns and thermal motion of polymorph S445

DFT here is VASP in r²SCAN+rVV10.

The phonons here are calculated in the learned interatomic potential that was used for the structure search.

A powder pattern is how a laboratory would recognise the phase. The lines' places follow from the cell by Bragg's law, λ = 2d sin θ, and their strengths from the structure factor F = Σ f·exp(−2π² g·U·g)·exp(2πi g·r), summed over the atoms. Here g is the reciprocal vector of length 1/d, r an atom's place, U its tensor of mean square displacements, and f its scattering strength. For X-rays f starts at the atomic number and falls with sin θ/λ, and for neutrons it's a fixed length, which doesn't grow with the atomic number. Both come from standard tables for neutral, natural atoms. The wavelength is set to λ = 1.5406 Å (copper Kα₁) throughout.

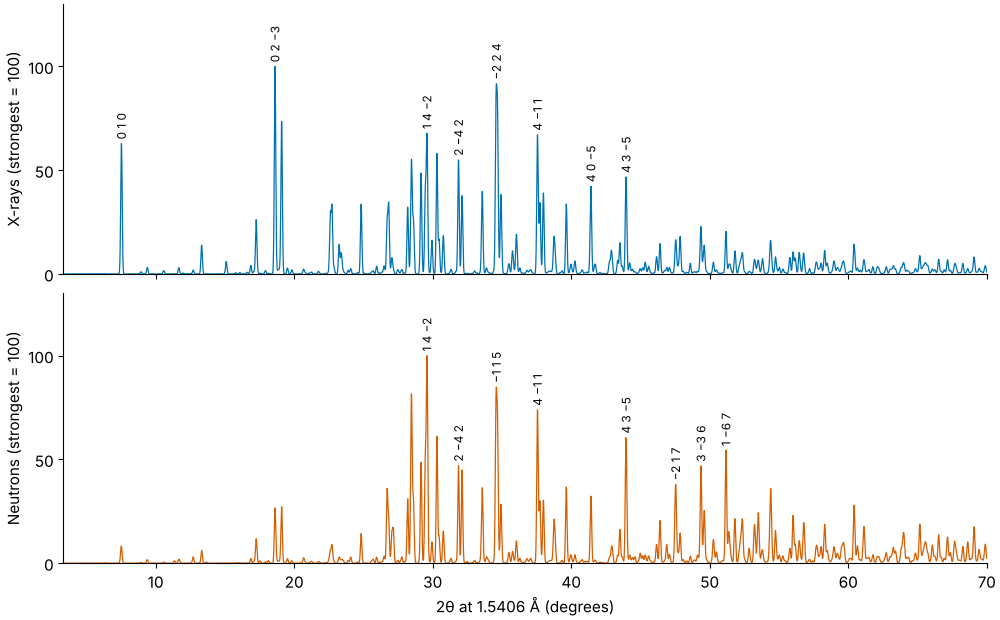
The calculated powder pattern of S445, for X-rays (top) and neutrons (bottom). Lines are given a full width of 0.12°, and some strong peaks are labelled, in the conventional cell of S445, by the reflection that adds the most at their top.

### Polymorph S445

DFT's static cell, in P1, has a = 10.279, b = 12.866 and c = 15.743 Å, with α = 113.5°, β = 103.1° and γ = 94.4°. The thermal strain comes from the learned potential's phonons in twelve strained cells. To first order it is the elastic compliance times Σ E·γ/V, where E is a mode's energy with its zero-point part, γ its Grüneisen tensor and V the volume. At 300 K that gives 0.50%, 1.10% and 0.50% along a, b and c. The cell then has a = 10.330, b = 13.008 and c = 15.821 Å, with α = 113.5°, β = 103.2° and γ = 94.2°, which is 2.2% larger in volume. The fractional coordinates are left as DFT's.

#### Thermal motion

An atom of mass m has U = Σ E·e·e*/(m·ω²), averaged over the mesh's wave vectors and summed over the branches, where E is a mode's energy with its zero-point part and e the atom's part of its eigenvector. These come from the learned potential's harmonic phonons, on a mesh of 8×6×6. A finite mesh misses a little of the longest waves' motion. At 300 K the distinct sites have the following, in Å², with B = 8π²U for the mean.

| Element and Wyckoff letter | x | y | z | Least U | Middle | Greatest | Mean U | B |
| --- | --- | --- | --- | --- | --- | --- | --- | --- |
| Zn a | 0.0032 | 0.4807 | 0.0796 | 0.0206 | 0.0228 | 0.0267 | 0.0234 | 1.84 |
| Zn a | 0.0631 | 0.5111 | 0.3554 | 0.0202 | 0.0248 | 0.0274 | 0.0241 | 1.91 |
| Zn a | 0.3272 | 0.4779 | 0.7359 | 0.0194 | 0.0242 | 0.0290 | 0.0242 | 1.91 |
| Zn a | 0.6093 | 0.4850 | 0.9702 | 0.0202 | 0.0219 | 0.0281 | 0.0234 | 1.84 |
| Zn a | 0.6566 | 0.5253 | 0.2539 | 0.0194 | 0.0256 | 0.0284 | 0.0245 | 1.93 |
| Zn a | 0.9204 | 0.4873 | 0.6402 | 0.0198 | 0.0264 | 0.0290 | 0.0251 | 1.98 |
| Br a | 0.2982 | 0.1145 | 0.8634 | 0.0170 | 0.0240 | 0.0355 | 0.0255 | 2.01 |
| Br a | 0.6147 | 0.3077 | 0.8417 | 0.0176 | 0.0225 | 0.0320 | 0.0240 | 1.90 |
| Br a | 0.5394 | 0.4135 | 0.0790 | 0.0184 | 0.0219 | 0.0257 | 0.0220 | 1.74 |
| Br a | 0.5432 | 0.1150 | 0.1149 | 0.0177 | 0.0227 | 0.0394 | 0.0266 | 2.10 |
| Br a | 0.8199 | 0.4178 | 0.3053 | 0.0168 | 0.0204 | 0.0389 | 0.0254 | 2.00 |
| Br a | 0.0656 | 0.6904 | 0.4936 | 0.0153 | 0.0219 | 0.0277 | 0.0216 | 1.71 |
| Br a | 0.3684 | 0.8573 | 0.4587 | 0.0141 | 0.0264 | 0.0375 | 0.0260 | 2.05 |
| Br a | 0.1233 | 0.5927 | 0.2509 | 0.0179 | 0.0216 | 0.0265 | 0.0220 | 1.74 |
| Br a | 0.5307 | 0.9953 | 0.7240 | 0.0158 | 0.0171 | 0.0205 | 0.0178 | 1.40 |
| Br a | 0.4639 | 0.0010 | 0.2717 | 0.0153 | 0.0165 | 0.0218 | 0.0179 | 1.41 |
| Br a | 0.8435 | 0.5923 | 0.0288 | 0.0160 | 0.0185 | 0.0367 | 0.0237 | 1.87 |
| Br a | 0.8785 | 0.3087 | 0.0695 | 0.0181 | 0.0218 | 0.0327 | 0.0242 | 1.91 |
| Br a | 0.7882 | 0.6989 | 0.2701 | 0.0171 | 0.0193 | 0.0289 | 0.0217 | 1.72 |
| Br a | 0.1129 | 0.8619 | 0.2068 | 0.0136 | 0.0290 | 0.0702 | 0.0376 | 2.97 |
| Br a | 0.6209 | 0.1158 | 0.5267 | 0.0169 | 0.0221 | 0.0398 | 0.0262 | 2.07 |
| Br a | 0.9461 | 0.3180 | 0.5053 | 0.0181 | 0.0226 | 0.0304 | 0.0237 | 1.87 |
| Br a | 0.8743 | 0.4057 | 0.7436 | 0.0195 | 0.0248 | 0.0404 | 0.0283 | 2.23 |
| Br a | 0.8787 | 0.1143 | 0.7783 | 0.0167 | 0.0253 | 0.0386 | 0.0269 | 2.12 |
| Br a | 0.1428 | 0.4175 | 0.9754 | 0.0181 | 0.0249 | 0.0385 | 0.0271 | 2.14 |
| Br a | 0.4142 | 0.6986 | 0.1612 | 0.0153 | 0.0186 | 0.0292 | 0.0210 | 1.66 |
| Br a | 0.6974 | 0.8545 | 0.1082 | 0.0130 | 0.0259 | 0.0293 | 0.0228 | 1.80 |
| Br a | 0.4548 | 0.5918 | 0.9128 | 0.0158 | 0.0167 | 0.0418 | 0.0247 | 1.95 |
| Br a | 0.8406 | 0.9986 | 0.3825 | 0.0165 | 0.0177 | 0.0243 | 0.0195 | 1.54 |
| Br a | 0.8152 | 0.9959 | 0.9373 | 0.0161 | 0.0177 | 0.0242 | 0.0193 | 1.52 |
| Br a | 0.1684 | 0.5929 | 0.6980 | 0.0162 | 0.0173 | 0.0388 | 0.0241 | 1.90 |
| Br a | 0.2163 | 0.3103 | 0.7409 | 0.0184 | 0.0215 | 0.0327 | 0.0242 | 1.91 |
| Br a | 0.1302 | 0.6985 | 0.9537 | 0.0159 | 0.0181 | 0.0302 | 0.0214 | 1.69 |
| Br a | 0.4415 | 0.8602 | 0.8807 | 0.0136 | 0.0280 | 0.0348 | 0.0255 | 2.01 |
| Br a | 0.9610 | 0.1145 | 0.1993 | 0.0171 | 0.0246 | 0.0386 | 0.0268 | 2.11 |
| Br a | 0.2730 | 0.3164 | 0.1699 | 0.0182 | 0.0238 | 0.0370 | 0.0264 | 2.08 |
| Br a | 0.2079 | 0.4046 | 0.4106 | 0.0175 | 0.0244 | 0.0415 | 0.0278 | 2.19 |
| Br a | 0.2142 | 0.1224 | 0.4400 | 0.0180 | 0.0204 | 0.0346 | 0.0243 | 1.92 |
| Br a | 0.4760 | 0.4094 | 0.6400 | 0.0202 | 0.0245 | 0.0384 | 0.0277 | 2.19 |
| Br a | 0.7553 | 0.6918 | 0.8356 | 0.0159 | 0.0185 | 0.0326 | 0.0223 | 1.76 |
| Br a | 0.0406 | 0.8577 | 0.7822 | 0.0136 | 0.0289 | 0.0312 | 0.0246 | 1.94 |
| Br a | 0.7805 | 0.5948 | 0.5824 | 0.0173 | 0.0219 | 0.0371 | 0.0254 | 2.01 |
| Br a | 0.1924 | 0.0013 | 0.0555 | 0.0156 | 0.0159 | 0.0215 | 0.0176 | 1.39 |
| Br a | 0.1444 | 0.9986 | 0.6090 | 0.0169 | 0.0172 | 0.0225 | 0.0188 | 1.49 |
| Br a | 0.5141 | 0.5972 | 0.3529 | 0.0183 | 0.0218 | 0.0305 | 0.0236 | 1.86 |
| Br a | 0.5364 | 0.3146 | 0.3899 | 0.0210 | 0.0226 | 0.0410 | 0.0282 | 2.23 |
| Br a | 0.4567 | 0.6890 | 0.6209 | 0.0166 | 0.0193 | 0.0348 | 0.0236 | 1.86 |
| Br a | 0.7748 | 0.8614 | 0.5465 | 0.0136 | 0.0271 | 0.0322 | 0.0243 | 1.92 |
| La a | 0.2676 | 0.8428 | 0.6934 | 0.0129 | 0.0164 | 0.0197 | 0.0163 | 1.29 |
| La a | 0.5881 | 0.8414 | 0.3660 | 0.0131 | 0.0158 | 0.0177 | 0.0155 | 1.23 |
| La a | 0.7394 | 0.8305 | 0.7193 | 0.0130 | 0.0149 | 0.0233 | 0.0170 | 1.35 |
| La a | 0.2614 | 0.1760 | 0.2745 | 0.0143 | 0.0185 | 0.0375 | 0.0234 | 1.85 |
| Ce a | 0.9324 | 0.8460 | 0.0285 | 0.0118 | 0.0161 | 0.0193 | 0.0157 | 1.24 |
| Ce a | 0.4027 | 0.8441 | 0.0568 | 0.0123 | 0.0152 | 0.0202 | 0.0159 | 1.26 |
| Pb a | 0.0811 | 0.8662 | 0.3919 | 0.0196 | 0.0223 | 0.0359 | 0.0259 | 2.05 |
| Pb a | 0.5877 | 0.1507 | 0.9457 | 0.0214 | 0.0267 | 0.0359 | 0.0280 | 2.21 |
| Pb a | 0.7302 | 0.1803 | 0.3131 | 0.0229 | 0.0259 | 0.0300 | 0.0263 | 2.08 |
| Pb a | 0.9139 | 0.1748 | 0.6230 | 0.0209 | 0.0234 | 0.0287 | 0.0243 | 1.92 |
| Pb a | 0.0875 | 0.1888 | 0.9707 | 0.0204 | 0.0239 | 0.0255 | 0.0233 | 1.84 |
| Pb a | 0.4077 | 0.1790 | 0.6303 | 0.0218 | 0.0262 | 0.0286 | 0.0256 | 2.02 |

| T (K) | Mean U of Zn | Mean U of Br | Mean U of La | Mean U of Ce | Mean U of Pb |
| --- | --- | --- | --- | --- | --- |
| 0 | 0.0028 | 0.0028 | 0.0017 | 0.0016 | 0.0019 |
| 100 | 0.0085 | 0.0085 | 0.0063 | 0.0055 | 0.0087 |
| 200 | 0.0162 | 0.0162 | 0.0121 | 0.0106 | 0.0171 |
| 300 | 0.0241 | 0.0241 | 0.0181 | 0.0158 | 0.0256 |
| 400 | 0.0320 | 0.0320 | 0.0241 | 0.0210 | 0.0341 |
| 600 | 0.0479 | 0.0479 | 0.0360 | 0.0315 | 0.0510 |
| 900 | 0.0718 | 0.0718 | 0.0540 | 0.0472 | 0.0765 |

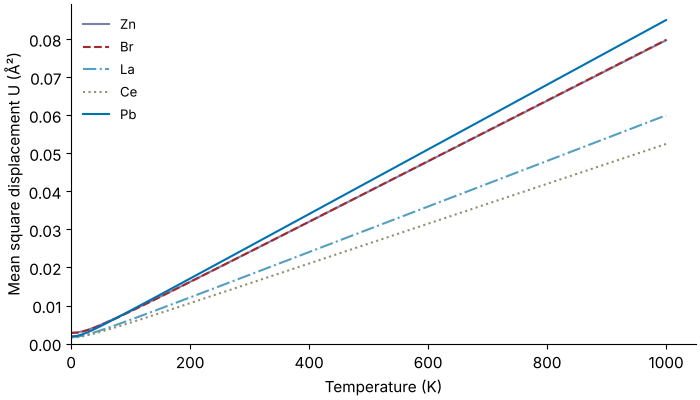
The harmonic mean square displacement along one direction in S445, averaged over directions and over each element's atoms. What remains at 0 K is zero-point motion.

#### The strongest X-ray line, worked through

For 0 1 0, d = 11.7283 Å, so 2θ = 7.53° and sin θ/λ = 0.0426 per Å. Each element's sum is over its atoms in the calculated cell of 60, and holds their phases and thermal factors.

| Element | f (electrons) | Sum, real part | Imaginary part |
| --- | --- | --- | --- |
| Zn | 29.56 | −5.942 | 0.204 |
| Br | 34.48 | −0.177 | −0.963 |
| La | 55.78 | 2.020 | −1.652 |
| Ce | 56.80 | 1.121 | −1.649 |
| Pb | 81.08 | 2.923 | 3.678 |

Adding f times each sum gives |F| = 246.8 electrons. The line's strength is |F|² times the number of equivalent reflections, 2, times the Lorentz and polarisation factor (1 + cos²2θ)/(sin²θ·cos θ) = 460.7. Neutrons have the same form without the factor 1 + cos²2θ.

#### Lines

From 2θ = 3.1° to 70°, 510 distinct reflections reach 1% of the strongest for X-rays or for neutrons. These are the 150 strongest. Reflections that overlap are listed apart.

| h k l | d (Å) | 2θ (°) | Equivalents | X-ray F (electrons) | X-ray strength (strongest = 100) | Neutron F (fm) | Neutron strength (strongest = 100) |
| --- | --- | --- | --- | --- | --- | --- | --- |
| 0 1 0 | 11.7283 | 7.53 | 2 | 246.8 | 100.0 | 16.5 | 11.2 |
| 1 1 −2 | 6.6435 | 13.32 | 2 | 156.9 | 12.8 | 20.9 | 5.8 |
| 1 0 −2 | 6.6403 | 13.32 | 2 | 141.9 | 10.4 | 20.6 | 5.6 |
| 0 2 0 | 5.8642 | 15.10 | 2 | 157.5 | 10.0 | 3.5 | 0.1 |
| 2 0 −1 | 5.1359 | 17.25 | 2 | 289.9 | 25.8 | 40.5 | 13.1 |
| 0 1 −3 | 5.1314 | 17.27 | 2 | 244.4 | 18.3 | 33.8 | 9.1 |
| −2 1 1 | 4.7638 | 18.61 | 2 | 555.0 | 80.8 | 58.1 | 23.2 |
| 0 2 −3 | 4.7626 | 18.62 | 2 | 560.9 | 82.5 | 59.6 | 24.4 |
| 2 1 −1 | 4.6475 | 19.08 | 2 | 492.9 | 60.5 | 62.0 | 25.1 |
| 0 0 3 | 4.6420 | 19.10 | 2 | 512.3 | 65.2 | 64.4 | 27.1 |
| 0 3 −3 | 3.9303 | 22.61 | 2 | 368.1 | 23.7 | 33.5 | 5.3 |
| −2 2 1 | 3.9296 | 22.61 | 2 | 359.6 | 22.7 | 34.5 | 5.6 |
| 0 3 0 | 3.9094 | 22.73 | 2 | 548.0 | 52.0 | 57.9 | 15.6 |
| 2 −1 2 | 3.8243 | 23.24 | 2 | 375.1 | 23.3 | 34.5 | 5.3 |
| 2 2 −1 | 3.8008 | 23.39 | 2 | 228.2 | 8.5 | 17.5 | 1.3 |
| 0 1 3 | 3.7966 | 23.41 | 2 | 224.9 | 8.2 | 16.0 | 1.1 |
| 2 0 2 | 3.5824 | 24.83 | 2 | 622.8 | 55.8 | 82.2 | 26.5 |
| 3 −1 0 | 3.3361 | 26.70 | 2 | 405.1 | 20.3 | 96.6 | 31.9 |
| 1 −2 4 | 3.3341 | 26.72 | 2 | 415.9 | 21.3 | 98.4 | 33.1 |
| 2 2 −4 | 3.3217 | 26.82 | 2 | 487.1 | 29.0 | 75.4 | 19.3 |
| 2 0 −4 | 3.3201 | 26.83 | 2 | 453.7 | 25.2 | 72.9 | 18.0 |
| 3 0 0 | 3.2950 | 27.04 | 2 | 276.3 | 9.2 | 71.4 | 17.0 |
| 1 −1 4 | 3.2923 | 27.06 | 2 | 179.2 | 3.9 | 54.2 | 9.8 |
| 2 −3 2 | 3.2809 | 27.16 | 2 | 174.4 | 3.6 | 93.3 | 28.8 |
| 0 4 −3 | 3.1634 | 28.19 | 2 | 480.1 | 25.4 | 95.0 | 27.8 |
| −2 3 1 | 3.1624 | 28.20 | 2 | 504.0 | 28.0 | 98.4 | 29.8 |
| 3 0 −3 | 3.1357 | 28.44 | 2 | 441.6 | 21.1 | 119.5 | 43.2 |
| 1 2 −5 | 3.1344 | 28.45 | 2 | 504.7 | 27.5 | 129.2 | 50.5 |
| 2 1 2 | 3.1310 | 28.48 | 2 | 634.5 | 43.3 | 144.4 | 63.0 |
| 3 1 −3 | 3.1190 | 28.60 | 2 | 436.0 | 20.3 | 96.0 | 27.7 |
| 1 1 −5 | 3.1163 | 28.62 | 2 | 459.4 | 22.5 | 97.1 | 28.2 |
| 2 3 −1 | 3.0615 | 29.15 | 2 | 649.3 | 43.2 | 127.4 | 46.9 |
| 0 2 3 | 3.0587 | 29.17 | 2 | 630.9 | 40.7 | 127.7 | 47.1 |
| 3 1 0 | 3.0303 | 29.45 | 2 | 550.1 | 30.3 | 124.4 | 43.9 |
| 1 0 4 | 3.0276 | 29.48 | 2 | 600.0 | 36.0 | 131.5 | 48.9 |
| 1 4 −2 | 3.0174 | 29.58 | 2 | 814.3 | 65.9 | 188.5 | 100.0 |
| −1 3 2 | 3.0153 | 29.60 | 2 | 660.4 | 43.3 | 172.5 | 83.6 |
| 2 3 −4 | 2.9828 | 29.93 | 2 | 370.8 | 13.3 | 59.3 | 9.7 |
| −2 1 4 | 2.9805 | 29.96 | 2 | 387.5 | 14.5 | 59.9 | 9.9 |
| −3 1 3 | 2.9470 | 30.30 | 2 | 773.3 | 56.4 | 155.4 | 64.9 |
| 1 3 −5 | 2.9470 | 30.30 | 2 | 642.0 | 38.9 | 133.4 | 47.8 |
| 0 4 0 | 2.9321 | 30.46 | 2 | 528.7 | 26.1 | 91.5 | 22.3 |
| 3 2 −3 | 2.9058 | 30.74 | 2 | 364.9 | 12.2 | 69.0 | 12.5 |
| 1 0 −5 | 2.9026 | 30.78 | 2 | 458.0 | 19.1 | 80.9 | 17.1 |
| 2 −4 2 | 2.8064 | 31.86 | 2 | 1040.6 | 91.7 | 189.5 | 87.9 |
| 3 −3 0 | 2.7847 | 32.12 | 2 | 650.2 | 35.2 | 134.5 | 43.6 |
| 1 −4 4 | 2.7844 | 32.12 | 2 | 563.7 | 26.4 | 127.4 | 39.1 |
| 2 2 2 | 2.6666 | 33.58 | 2 | 870.8 | 57.3 | 157.7 | 55.2 |
| 3 3 −3 | 2.5941 | 34.55 | 2 | 593.6 | 25.0 | 133.0 | 37.3 |
| 2 4 −4 | 2.5932 | 34.56 | 2 | 760.0 | 41.0 | 125.3 | 33.0 |
| −1 1 5 | 2.5910 | 34.59 | 2 | 706.1 | 35.3 | 149.5 | 47.0 |
| −2 2 4 | 2.5910 | 34.59 | 2 | 747.8 | 39.6 | 126.0 | 33.3 |
| 0 5 −3 | 2.5850 | 34.67 | 2 | 928.6 | 60.8 | 167.8 | 58.9 |
| −2 4 1 | 2.5840 | 34.69 | 2 | 894.8 | 56.4 | 161.1 | 54.2 |
| 4 0 −2 | 2.5679 | 34.91 | 2 | 682.4 | 32.3 | 115.4 | 27.5 |
| 0 2 −6 | 2.5657 | 34.94 | 2 | 691.1 | 33.1 | 114.8 | 27.2 |
| 0 3 3 | 2.5084 | 35.77 | 2 | 388.8 | 10.0 | 55.0 | 6.0 |
| 4 1 −2 | 2.4911 | 36.02 | 2 | 534.1 | 18.5 | 76.7 | 11.5 |
| 0 1 −6 | 2.4884 | 36.07 | 2 | 486.5 | 15.3 | 69.4 | 9.4 |
| 4 −1 1 | 2.3932 | 37.55 | 2 | 986.8 | 57.6 | 197.7 | 70.6 |
| 2 −2 5 | 2.3919 | 37.57 | 2 | 959.8 | 54.4 | 193.6 | 67.7 |
| 2 −5 2 | 2.3865 | 37.66 | 2 | 319.2 | 6.0 | 79.1 | 11.2 |
| −4 2 2 | 2.3819 | 37.74 | 2 | 685.6 | 27.5 | 120.0 | 25.8 |
| 0 4 −6 | 2.3813 | 37.75 | 2 | 687.1 | 27.6 | 121.2 | 26.3 |
| 4 −2 1 | 2.3671 | 37.98 | 2 | 734.8 | 31.2 | 121.9 | 26.3 |
| 2 −3 5 | 2.3661 | 38.00 | 2 | 770.0 | 34.2 | 129.6 | 29.7 |
| 1 5 −5 | 2.3219 | 38.75 | 2 | 347.7 | 6.7 | 75.1 | 9.6 |
| −3 3 3 | 2.3208 | 38.77 | 2 | 416.8 | 9.6 | 83.8 | 12.0 |
| 1 2 4 | 2.3163 | 38.85 | 2 | 414.4 | 9.4 | 81.2 | 11.2 |
| 2 3 2 | 2.2716 | 39.64 | 2 | 1008.5 | 53.4 | 199.3 | 65.1 |
| 4 1 1 | 2.1798 | 41.39 | 2 | 557.7 | 14.8 | 83.0 | 10.5 |
| 2 0 5 | 2.1783 | 41.42 | 2 | 509.0 | 12.3 | 70.8 | 7.6 |
| 4 0 −5 | 2.1778 | 41.43 | 2 | 681.2 | 22.1 | 122.8 | 22.8 |
| 2 3 −7 | 2.1774 | 41.44 | 2 | 664.0 | 21.0 | 118.6 | 21.3 |
| 2 5 −1 | 2.1071 | 42.89 | 2 | 469.4 | 9.7 | 67.4 | 6.5 |
| 0 4 3 | 2.1057 | 42.92 | 2 | 436.2 | 8.4 | 65.2 | 6.1 |
| 2 4 −7 | 2.0783 | 43.51 | 2 | 570.7 | 13.9 | 106.7 | 15.8 |
| −4 1 5 | 2.0780 | 43.52 | 2 | 480.8 | 9.9 | 91.8 | 11.7 |
| 4 3 −5 | 2.0590 | 43.94 | 2 | 1065.6 | 47.3 | 224.1 | 68.6 |
| 2 0 −7 | 2.0570 | 43.98 | 2 | 953.2 | 37.8 | 201.0 | 55.1 |
| 2 −6 2 | 2.0466 | 44.22 | 2 | 447.4 | 8.2 | 68.8 | 6.4 |
| 2 4 2 | 1.9555 | 46.40 | 2 | 489.8 | 8.8 | 131.6 | 21.5 |
| 0 6 0 | 1.9547 | 46.42 | 2 | 650.2 | 15.6 | 117.5 | 17.1 |
| −4 2 5 | 1.9358 | 46.90 | 2 | 274.3 | 2.7 | 87.9 | 9.4 |
| 4 4 −5 | 1.9129 | 47.49 | 2 | 504.6 | 8.9 | 152.6 | 27.8 |
| −2 1 7 | 1.9108 | 47.55 | 2 | 605.0 | 12.8 | 171.9 | 35.2 |
| −5 3 1 | 1.9102 | 47.56 | 2 | 377.7 | 5.0 | 93.2 | 10.3 |
| 1 −5 7 | 1.9096 | 47.58 | 2 | 348.6 | 4.2 | 89.7 | 9.6 |
| 4 −5 1 | 1.8989 | 47.87 | 2 | 575.6 | 11.4 | 99.3 | 11.6 |
| 2 −6 5 | 1.8988 | 47.87 | 2 | 582.4 | 11.7 | 97.5 | 11.2 |
| 4 −1 4 | 1.8721 | 48.59 | 2 | 491.3 | 8.0 | 70.8 | 5.8 |
| 5 −2 2 | 1.8450 | 49.35 | 2 | 707.6 | 16.0 | 193.2 | 41.8 |
| 3 −3 6 | 1.8442 | 49.38 | 2 | 730.1 | 17.1 | 197.9 | 43.8 |
| 1 −7 4 | 1.8363 | 49.60 | 2 | 468.9 | 7.0 | 132.7 | 19.5 |
| 3 −6 0 | 1.8360 | 49.61 | 2 | 631.2 | 12.6 | 147.3 | 24.1 |
| 5 −3 2 | 1.8144 | 50.25 | 2 | 385.3 | 4.6 | 92.4 | 9.3 |
| 3 −4 6 | 1.8138 | 50.26 | 2 | 358.6 | 4.0 | 90.4 | 8.9 |
| 1 7 −5 | 1.7846 | 51.14 | 2 | 422.5 | 5.3 | 113.7 | 13.6 |
| −5 4 1 | 1.7837 | 51.17 | 2 | 563.0 | 9.4 | 183.7 | 35.5 |
| −3 5 3 | 1.7837 | 51.17 | 2 | 512.0 | 7.7 | 129.9 | 17.8 |
| 1 −6 7 | 1.7834 | 51.18 | 2 | 647.9 | 12.4 | 186.9 | 36.8 |
| 2 −7 2 | 1.7777 | 51.36 | 2 | 359.8 | 3.8 | 111.9 | 13.1 |
| 3 5 0 | 1.7637 | 51.79 | 2 | 512.1 | 7.5 | 136.9 | 19.4 |
| 1 4 4 | 1.7627 | 51.83 | 2 | 412.9 | 4.9 | 126.0 | 16.4 |
| 3 6 −3 | 1.7504 | 52.22 | 2 | 359.0 | 3.6 | 97.5 | 9.7 |
| −1 4 5 | 1.7488 | 52.27 | 2 | 497.5 | 7.0 | 114.0 | 13.2 |
| 1 7 −2 | 1.7464 | 52.34 | 2 | 411.4 | 4.7 | 121.5 | 15.0 |
| −1 6 2 | 1.7457 | 52.37 | 2 | 614.3 | 10.6 | 145.9 | 21.6 |
| 4 2 −8 | 1.7313 | 52.84 | 2 | 245.6 | 1.7 | 111.3 | 12.4 |
| 5 3 −1 | 1.7203 | 53.20 | 2 | 494.3 | 6.6 | 144.4 | 20.6 |
| 1 1 7 | 1.7185 | 53.26 | 2 | 439.4 | 5.2 | 132.6 | 17.3 |
| 6 0 −3 | 1.7120 | 53.48 | 2 | 404.2 | 4.4 | 153.4 | 23.1 |
| 0 3 −9 | 1.7105 | 53.53 | 2 | 447.7 | 5.3 | 157.8 | 24.4 |
| 5 1 −7 | 1.6858 | 54.38 | 2 | 663.1 | 11.3 | 157.4 | 23.6 |
| 3 3 −9 | 1.6854 | 54.39 | 2 | 612.2 | 9.6 | 152.8 | 22.3 |
| 4 1 4 | 1.6841 | 54.44 | 2 | 400.6 | 4.1 | 140.8 | 18.9 |
| 0 7 0 | 1.6755 | 54.74 | 2 | 696.0 | 12.3 | 171.8 | 27.9 |
| 4 −6 4 | 1.6404 | 56.01 | 2 | 846.1 | 17.2 | 215.3 | 42.2 |
| 2 3 5 | 1.6358 | 56.19 | 2 | 520.7 | 6.5 | 98.2 | 8.7 |
| 0 1 −9 | 1.6268 | 56.52 | 2 | 489.4 | 5.6 | 94.9 | 8.1 |
| 2 7 −7 | 1.6210 | 56.75 | 2 | 580.6 | 7.9 | 124.9 | 13.9 |
| −4 4 5 | 1.6200 | 56.78 | 2 | 523.5 | 6.4 | 121.1 | 13.1 |
| 1 −8 4 | 1.6190 | 56.82 | 2 | 400.6 | 3.7 | 108.0 | 10.4 |
| 4 6 −5 | 1.5977 | 57.65 | 2 | 503.7 | 5.7 | 96.8 | 8.2 |
| −2 3 7 | 1.5959 | 57.72 | 2 | 448.6 | 4.5 | 96.0 | 8.0 |
| −6 3 3 | 1.5879 | 58.04 | 2 | 450.1 | 4.5 | 97.1 | 8.1 |
| 0 8 −6 | 1.5817 | 58.29 | 2 | 578.5 | 7.3 | 118.3 | 12.0 |
| −4 6 2 | 1.5812 | 58.31 | 2 | 519.5 | 5.9 | 111.9 | 10.7 |
| 6 3 −3 | 1.5492 | 59.63 | 2 | 565.1 | 6.7 | 123.2 | 12.5 |
| 0 0 9 | 1.5473 | 59.71 | 2 | 469.5 | 4.6 | 103.9 | 8.9 |
| −6 1 6 | 1.5314 | 60.40 | 2 | 633.2 | 8.1 | 152.0 | 18.7 |
| 2 5 −10 | 1.5310 | 60.41 | 2 | 655.1 | 8.7 | 157.9 | 20.2 |
| 4 6 −2 | 1.5308 | 60.43 | 2 | 522.6 | 5.5 | 113.8 | 10.5 |
| 0 4 6 | 1.5294 | 60.49 | 2 | 507.2 | 5.2 | 111.0 | 10.0 |
| 1 8 −2 | 1.5257 | 60.65 | 2 | 362.5 | 2.6 | 102.8 | 8.5 |
| 6 2 0 | 1.5152 | 61.11 | 2 | 452.2 | 4.0 | 111.3 | 9.9 |
| 2 0 8 | 1.5138 | 61.18 | 2 | 482.7 | 4.6 | 117.7 | 11.0 |
| −5 5 4 | 1.4687 | 63.27 | 2 | 484.1 | 4.3 | 106.5 | 8.6 |
| 4 7 −5 | 1.4543 | 63.97 | 2 | 559.0 | 5.6 | 149.5 | 16.6 |
| −2 4 7 | 1.4528 | 64.04 | 2 | 481.1 | 4.1 | 139.4 | 14.4 |
| 6 0 3 | 1.4308 | 65.14 | 2 | 602.6 | 6.2 | 144.2 | 15.1 |
| 4 −1 7 | 1.4302 | 65.17 | 2 | 601.5 | 6.2 | 143.2 | 14.9 |
| 1 9 −5 | 1.4133 | 66.05 | 2 | 388.8 | 2.5 | 116.9 | 9.7 |
| 2 −9 5 | 1.4045 | 66.52 | 2 | 610.1 | 6.1 | 137.8 | 13.4 |
| 4 −8 1 | 1.4043 | 66.53 | 2 | 536.8 | 4.7 | 121.8 | 10.5 |
| −5 7 1 | 1.3837 | 67.65 | 2 | 450.1 | 3.2 | 110.0 | 8.3 |
| 7 0 1 | 1.3669 | 68.60 | 2 | 439.1 | 3.0 | 137.3 | 12.7 |
| 3 −2 9 | 1.3658 | 68.66 | 2 | 338.5 | 1.8 | 113.3 | 8.7 |
| 2 9 −7 | 1.3452 | 69.87 | 2 | 496.1 | 3.6 | 115.7 | 8.8 |
| −4 6 5 | 1.3443 | 69.92 | 2 | 471.2 | 3.3 | 113.8 | 8.5 |

### Limits

As a test, six supercells were drawn from the harmonic phonons' own distribution of displacements, with zero-point motion. This is the rms force that the harmonic constants miss in them, as a share of the whole, at the first of 100, 300 and 600 K where it passes 40%. A large share need not shift an element's mean frequency much.

| T (K) | All atoms of S445 | Zn | Br | La | Ce | Pb |
| --- | --- | --- | --- | --- | --- | --- |
| 600 | 47% | 43% | 45% | 47% | 37% | 59% |

Texture, absorption, anomalous scattering and diffuse scattering are left out. The neutron pattern is the nuclei's alone, with no magnetic lines. With the force constants interpolated between the supercell's own wave vectors, S445 has imaginary modes down to 0.10i THz, which are left out of any sum that meets them. At q = (0, 0, 1/5) in the conventional cell's reciprocal axes, interpolation gives 0.10i THz, and a supercell that holds that wave vector gives 0.17 THz. So that mode is an artefact of the interpolation. In S445 47% of the rms force at 600 K isn't harmonic, so its values at that temperature and above are rough. No separate long-range electric term is added to the phonons, so the splitting of longitudinal from transverse optical modes is missing at Γ and rough near it.

## Local structure and the atoms' vibrations of polymorph S445

The phonons here are calculated in the learned interatomic potential that was used for the structure search.

Total scattering and X-ray absorption fine structure see distances between atoms, blurred by vibration. Neighbours tend to move together, so the blur is less than their separate motions would give. For two atoms joined by the unit vector d, the mean square relative displacement is σ² = d·U₁·d + d·U₂·d − 2⟨(d·u₁)(d·u₂)⟩, where U is an atom's own mean square displacement and the last term is summed over all the phonons with their phases.

### Polymorph S445

The phonons are the learned potential's, from a supercell of 300 atoms and a mesh of 8×6×6 wave vectors. Distances are those of its static structure, with no thermal expansion.

#### Near contacts

Each row is a set of contacts that symmetry makes equal, in the first shell of its two elements. Two elements are listed if their shortest distance is within 1.25 times the larger of their nearest-neighbour distances. A shell ends at the widest gap in their distances that begins within 1.35 times the shortest. σ² is in Å². The last column is the share of the two atoms' separate motion at 300 K that their moving together removes.

| Pair | Length (Å) | In the primitive cell | σ² at 20 K | σ² at 100 K | σ² at 200 K | σ² at 300 K | σ² at 450 K | σ² at 600 K | Correlation |
| --- | --- | --- | --- | --- | --- | --- | --- | --- | --- |
| Zn–Br | 2.349 | 1 | 0.0019 | 0.0021 | 0.0029 | 0.0039 | 0.0056 | 0.0073 | 91% |
| Zn–Br | 2.349 | 1 | 0.0020 | 0.0021 | 0.0029 | 0.0040 | 0.0056 | 0.0074 | 90% |
| Zn–Br | 2.350 | 1 | 0.0020 | 0.0021 | 0.0029 | 0.0040 | 0.0057 | 0.0074 | 90% |
| Zn–Br | 2.370 | 1 | 0.0021 | 0.0023 | 0.0032 | 0.0044 | 0.0063 | 0.0082 | 91% |
| Zn–Br | 2.372 | 1 | 0.0021 | 0.0023 | 0.0032 | 0.0044 | 0.0063 | 0.0082 | 90% |
| Zn–Br | 2.377 | 1 | 0.0021 | 0.0024 | 0.0033 | 0.0046 | 0.0065 | 0.0086 | 90% |
| Zn–Br | 2.390 | 1 | 0.0022 | 0.0025 | 0.0036 | 0.0050 | 0.0072 | 0.0095 | 89% |
| Zn–Br | 2.397 | 1 | 0.0022 | 0.0025 | 0.0036 | 0.0050 | 0.0072 | 0.0095 | 89% |
| Zn–Br | 2.398 | 1 | 0.0022 | 0.0026 | 0.0038 | 0.0052 | 0.0075 | 0.0098 | 89% |
| Zn–Br | 2.404 | 1 | 0.0022 | 0.0026 | 0.0037 | 0.0051 | 0.0074 | 0.0097 | 88% |
| Zn–Br | 2.413 | 1 | 0.0023 | 0.0027 | 0.0039 | 0.0054 | 0.0079 | 0.0103 | 85% |
| Zn–Br | 2.427 | 1 | 0.0024 | 0.0028 | 0.0042 | 0.0058 | 0.0084 | 0.0111 | 84% |
| Zn–Br | 2.431 | 1 | 0.0024 | 0.0028 | 0.0042 | 0.0059 | 0.0085 | 0.0112 | 87% |
| Zn–Br | 2.436 | 1 | 0.0024 | 0.0029 | 0.0044 | 0.0062 | 0.0089 | 0.0117 | 85% |
| Zn–Br | 2.443 | 1 | 0.0026 | 0.0031 | 0.0048 | 0.0067 | 0.0098 | 0.0129 | 86% |
| Zn–Br | 2.446 | 1 | 0.0025 | 0.0031 | 0.0047 | 0.0066 | 0.0096 | 0.0127 | 85% |
| Zn–Br | 2.448 | 1 | 0.0025 | 0.0030 | 0.0046 | 0.0065 | 0.0094 | 0.0124 | 84% |
| Zn–Br | 2.449 | 1 | 0.0025 | 0.0031 | 0.0047 | 0.0066 | 0.0096 | 0.0126 | 86% |
| Zn–Br | 2.451 | 1 | 0.0026 | 0.0032 | 0.0050 | 0.0070 | 0.0102 | 0.0134 | 83% |
| Zn–Br | 2.462 | 1 | 0.0026 | 0.0032 | 0.0050 | 0.0070 | 0.0102 | 0.0135 | 82% |
| Zn–Br | 2.491 | 1 | 0.0029 | 0.0037 | 0.0060 | 0.0085 | 0.0125 | 0.0165 | 82% |
| Zn–Br | 2.492 | 1 | 0.0029 | 0.0038 | 0.0062 | 0.0088 | 0.0129 | 0.0170 | 81% |
| Zn–Br | 2.518 | 1 | 0.0031 | 0.0042 | 0.0068 | 0.0098 | 0.0144 | 0.0191 | 76% |
| Zn–Br | 2.562 | 1 | 0.0035 | 0.0052 | 0.0088 | 0.0127 | 0.0188 | 0.0249 | 71% |
| La–Br | 2.906 | 1 | 0.0023 | 0.0033 | 0.0054 | 0.0078 | 0.0115 | 0.0153 | 84% |
| La–Br | 2.933 | 1 | 0.0022 | 0.0030 | 0.0050 | 0.0071 | 0.0105 | 0.0139 | 78% |
| La–Br | 2.937 | 1 | 0.0022 | 0.0029 | 0.0047 | 0.0067 | 0.0099 | 0.0131 | 76% |
| La–Br | 2.949 | 1 | 0.0023 | 0.0031 | 0.0050 | 0.0072 | 0.0106 | 0.0140 | 77% |
| La–Br | 2.951 | 1 | 0.0023 | 0.0033 | 0.0055 | 0.0079 | 0.0116 | 0.0154 | 81% |
| La–Br | 2.957 | 1 | 0.0023 | 0.0030 | 0.0050 | 0.0071 | 0.0105 | 0.0139 | 79% |
| La–Br | 2.965 | 1 | 0.0023 | 0.0030 | 0.0050 | 0.0072 | 0.0106 | 0.0140 | 76% |
| La–Br | 2.972 | 1 | 0.0025 | 0.0036 | 0.0061 | 0.0088 | 0.0130 | 0.0173 | 82% |
| La–Br | 2.979 | 1 | 0.0024 | 0.0033 | 0.0056 | 0.0080 | 0.0118 | 0.0157 | 76% |
| La–Br | 2.980 | 1 | 0.0023 | 0.0033 | 0.0054 | 0.0078 | 0.0115 | 0.0152 | 74% |
| La–Br | 2.999 | 1 | 0.0025 | 0.0035 | 0.0059 | 0.0086 | 0.0126 | 0.0168 | 77% |
| La–Br | 3.002 | 1 | 0.0024 | 0.0034 | 0.0057 | 0.0083 | 0.0122 | 0.0161 | 74% |
| La–Br | 3.006 | 1 | 0.0025 | 0.0035 | 0.0060 | 0.0087 | 0.0128 | 0.0169 | 74% |
| La–Br | 3.017 | 1 | 0.0025 | 0.0037 | 0.0063 | 0.0091 | 0.0135 | 0.0179 | 74% |
| La–Br | 3.029 | 1 | 0.0024 | 0.0034 | 0.0058 | 0.0083 | 0.0123 | 0.0163 | 73% |
| La–Br | 3.035 | 1 | 0.0026 | 0.0040 | 0.0068 | 0.0099 | 0.0147 | 0.0195 | 77% |
| La–Br | 3.040 | 1 | 0.0025 | 0.0037 | 0.0063 | 0.0091 | 0.0134 | 0.0178 | 72% |
| La–Br | 3.051 | 1 | 0.0027 | 0.0043 | 0.0075 | 0.0109 | 0.0161 | 0.0213 | 75% |
| La–Br | 3.062 | 1 | 0.0027 | 0.0042 | 0.0074 | 0.0108 | 0.0159 | 0.0212 | 67% |
| La–Br | 3.062 | 1 | 0.0026 | 0.0040 | 0.0069 | 0.0100 | 0.0148 | 0.0197 | 73% |
| La–Br | 3.070 | 1 | 0.0027 | 0.0040 | 0.0068 | 0.0099 | 0.0146 | 0.0194 | 72% |
| La–Br | 3.080 | 1 | 0.0026 | 0.0039 | 0.0066 | 0.0096 | 0.0142 | 0.0188 | 72% |
| La–Br | 3.093 | 1 | 0.0027 | 0.0041 | 0.0070 | 0.0102 | 0.0151 | 0.0201 | 68% |
| La–Br | 3.095 | 1 | 0.0028 | 0.0043 | 0.0074 | 0.0108 | 0.0160 | 0.0212 | 68% |
| La–Br | 3.103 | 1 | 0.0027 | 0.0041 | 0.0072 | 0.0104 | 0.0154 | 0.0205 | 74% |
| La–Br | 3.145 | 1 | 0.0029 | 0.0046 | 0.0081 | 0.0118 | 0.0175 | 0.0232 | 67% |
| La–Br | 3.148 | 1 | 0.0028 | 0.0046 | 0.0081 | 0.0119 | 0.0176 | 0.0234 | 61% |
| La–Br | 3.297 | 1 | 0.0035 | 0.0071 | 0.0131 | 0.0193 | 0.0287 | 0.0381 | 44% |
| La–Br | 3.315 | 1 | 0.0044 | 0.0100 | 0.0188 | 0.0279 | 0.0416 | 0.0554 | 34% |
| La–Br | 3.345 | 1 | 0.0051 | 0.0125 | 0.0238 | 0.0354 | 0.0529 | 0.0705 | 23% |
| La–Br | 3.416 | 1 | 0.0061 | 0.0171 | 0.0331 | 0.0493 | 0.0737 | 0.0982 | 5% |
| La–Br | 3.734 | 1 | 0.0131 | 0.0506 | 0.1000 | 0.1497 | 0.2243 | 0.2989 | −43% |
| Ce–Br | 2.914 | 1 | 0.0022 | 0.0031 | 0.0052 | 0.0075 | 0.0110 | 0.0146 | 74% |
| Ce–Br | 2.920 | 1 | 0.0022 | 0.0030 | 0.0050 | 0.0071 | 0.0105 | 0.0139 | 78% |
| Ce–Br | 2.926 | 1 | 0.0023 | 0.0031 | 0.0051 | 0.0073 | 0.0107 | 0.0141 | 78% |
| Ce–Br | 2.928 | 1 | 0.0022 | 0.0030 | 0.0049 | 0.0070 | 0.0103 | 0.0136 | 74% |
| Ce–Br | 2.934 | 1 | 0.0023 | 0.0032 | 0.0053 | 0.0076 | 0.0112 | 0.0148 | 74% |
| Ce–Br | 2.939 | 1 | 0.0023 | 0.0031 | 0.0051 | 0.0074 | 0.0109 | 0.0144 | 78% |
| Ce–Br | 2.943 | 1 | 0.0023 | 0.0033 | 0.0056 | 0.0080 | 0.0118 | 0.0156 | 74% |
| Ce–Br | 2.974 | 1 | 0.0024 | 0.0033 | 0.0055 | 0.0080 | 0.0118 | 0.0156 | 75% |
| Ce–Br | 3.003 | 1 | 0.0026 | 0.0038 | 0.0065 | 0.0094 | 0.0139 | 0.0184 | 71% |
| Ce–Br | 3.032 | 1 | 0.0025 | 0.0037 | 0.0062 | 0.0090 | 0.0133 | 0.0176 | 71% |
| Ce–Br | 3.043 | 1 | 0.0025 | 0.0036 | 0.0062 | 0.0090 | 0.0132 | 0.0175 | 70% |
| Ce–Br | 3.044 | 1 | 0.0025 | 0.0037 | 0.0063 | 0.0091 | 0.0135 | 0.0179 | 71% |
| Ce–Br | 3.265 | 1 | 0.0047 | 0.0110 | 0.0208 | 0.0309 | 0.0462 | 0.0614 | 31% |
| Ce–Br | 3.278 | 1 | 0.0048 | 0.0111 | 0.0210 | 0.0311 | 0.0465 | 0.0618 | 30% |
| Ce–Br | 3.287 | 1 | 0.0035 | 0.0070 | 0.0129 | 0.0191 | 0.0284 | 0.0378 | 44% |
| Ce–Br | 3.300 | 1 | 0.0035 | 0.0070 | 0.0129 | 0.0190 | 0.0283 | 0.0377 | 45% |
| Pb–Br | 2.843 | 1 | 0.0023 | 0.0036 | 0.0063 | 0.0091 | 0.0135 | 0.0178 | 77% |
| Pb–Br | 2.847 | 1 | 0.0024 | 0.0037 | 0.0065 | 0.0094 | 0.0139 | 0.0184 | 81% |
| Pb–Br | 2.877 | 1 | 0.0023 | 0.0034 | 0.0057 | 0.0083 | 0.0123 | 0.0163 | 82% |
| Pb–Br | 2.885 | 1 | 0.0024 | 0.0036 | 0.0063 | 0.0091 | 0.0135 | 0.0179 | 81% |
| Pb–Br | 2.899 | 1 | 0.0025 | 0.0041 | 0.0071 | 0.0104 | 0.0155 | 0.0205 | 71% |
| Pb–Br | 2.899 | 1 | 0.0025 | 0.0038 | 0.0067 | 0.0097 | 0.0144 | 0.0191 | 81% |
| Pb–Br | 2.906 | 1 | 0.0026 | 0.0044 | 0.0078 | 0.0114 | 0.0168 | 0.0224 | 72% |
| Pb–Br | 2.913 | 1 | 0.0028 | 0.0052 | 0.0094 | 0.0139 | 0.0206 | 0.0274 | 67% |
| Pb–Br | 2.937 | 1 | 0.0028 | 0.0050 | 0.0091 | 0.0134 | 0.0198 | 0.0264 | 71% |
| Pb–Br | 2.948 | 1 | 0.0029 | 0.0052 | 0.0094 | 0.0138 | 0.0206 | 0.0273 | 67% |
| Pb–Br | 2.979 | 1 | 0.0030 | 0.0060 | 0.0109 | 0.0161 | 0.0240 | 0.0319 | 60% |
| Pb–Br | 2.986 | 1 | 0.0030 | 0.0056 | 0.0102 | 0.0150 | 0.0223 | 0.0297 | 66% |
| Pb–Br | 2.993 | 1 | 0.0030 | 0.0057 | 0.0105 | 0.0154 | 0.0229 | 0.0305 | 64% |
| Pb–Br | 2.994 | 1 | 0.0032 | 0.0064 | 0.0118 | 0.0174 | 0.0260 | 0.0345 | 63% |
| Pb–Br | 2.996 | 1 | 0.0029 | 0.0053 | 0.0096 | 0.0141 | 0.0209 | 0.0278 | 65% |
| Pb–Br | 3.011 | 1 | 0.0032 | 0.0063 | 0.0116 | 0.0171 | 0.0254 | 0.0338 | 59% |
| Pb–Br | 3.028 | 1 | 0.0032 | 0.0064 | 0.0118 | 0.0174 | 0.0259 | 0.0344 | 62% |
| Pb–Br | 3.032 | 1 | 0.0032 | 0.0062 | 0.0114 | 0.0168 | 0.0249 | 0.0332 | 60% |
| Pb–Br | 3.037 | 1 | 0.0032 | 0.0063 | 0.0116 | 0.0172 | 0.0256 | 0.0340 | 62% |
| Pb–Br | 3.041 | 1 | 0.0032 | 0.0063 | 0.0115 | 0.0170 | 0.0253 | 0.0336 | 60% |
| Pb–Br | 3.060 | 1 | 0.0034 | 0.0070 | 0.0130 | 0.0192 | 0.0286 | 0.0380 | 64% |
| Pb–Br | 3.097 | 1 | 0.0034 | 0.0069 | 0.0129 | 0.0190 | 0.0284 | 0.0377 | 53% |
| Pb–Br | 3.098 | 1 | 0.0035 | 0.0072 | 0.0135 | 0.0199 | 0.0297 | 0.0395 | 58% |
| Pb–Br | 3.120 | 1 | 0.0037 | 0.0078 | 0.0145 | 0.0215 | 0.0321 | 0.0427 | 53% |
| Pb–Br | 3.135 | 1 | 0.0035 | 0.0074 | 0.0138 | 0.0204 | 0.0304 | 0.0404 | 54% |
| Pb–Br | 3.143 | 1 | 0.0048 | 0.0125 | 0.0239 | 0.0356 | 0.0532 | 0.0708 | 36% |
| Pb–Br | 3.155 | 1 | 0.0034 | 0.0072 | 0.0135 | 0.0200 | 0.0297 | 0.0396 | 54% |
| Pb–Br | 3.159 | 1 | 0.0038 | 0.0084 | 0.0158 | 0.0235 | 0.0350 | 0.0466 | 48% |
| Pb–Br | 3.172 | 1 | 0.0035 | 0.0075 | 0.0140 | 0.0207 | 0.0309 | 0.0411 | 54% |
| Pb–Br | 3.173 | 1 | 0.0036 | 0.0081 | 0.0152 | 0.0225 | 0.0336 | 0.0447 | 53% |
| Pb–Br | 3.181 | 1 | 0.0035 | 0.0075 | 0.0140 | 0.0207 | 0.0308 | 0.0410 | 55% |
| Pb–Br | 3.190 | 1 | 0.0034 | 0.0072 | 0.0134 | 0.0198 | 0.0295 | 0.0392 | 55% |
| Pb–Br | 3.237 | 1 | 0.0036 | 0.0081 | 0.0151 | 0.0224 | 0.0334 | 0.0445 | 51% |
| Pb–Br | 3.260 | 1 | 0.0046 | 0.0116 | 0.0221 | 0.0328 | 0.0491 | 0.0653 | 37% |
| Pb–Br | 3.271 | 1 | 0.0043 | 0.0106 | 0.0203 | 0.0301 | 0.0449 | 0.0598 | 36% |
| Pb–Br | 3.274 | 1 | 0.0039 | 0.0087 | 0.0163 | 0.0242 | 0.0361 | 0.0480 | 50% |
| Pb–Br | 3.283 | 1 | 0.0045 | 0.0112 | 0.0213 | 0.0317 | 0.0474 | 0.0631 | 39% |
| Pb–Br | 3.332 | 1 | 0.0033 | 0.0070 | 0.0130 | 0.0191 | 0.0285 | 0.0379 | 50% |
| Pb–Br | 3.374 | 1 | 0.0044 | 0.0103 | 0.0195 | 0.0290 | 0.0432 | 0.0576 | 42% |
| Pb–Br | 3.375 | 1 | 0.0041 | 0.0095 | 0.0179 | 0.0266 | 0.0397 | 0.0528 | 44% |
| Pb–Br | 3.389 | 1 | 0.0038 | 0.0085 | 0.0159 | 0.0236 | 0.0352 | 0.0468 | 42% |
| Pb–Br | 3.438 | 1 | 0.0040 | 0.0092 | 0.0173 | 0.0257 | 0.0384 | 0.0511 | 38% |
| Pb–Br | 3.444 | 1 | 0.0047 | 0.0121 | 0.0233 | 0.0346 | 0.0518 | 0.0689 | 34% |
| Pb–Br | 3.577 | 1 | 0.0079 | 0.0264 | 0.0518 | 0.0773 | 0.1158 | 0.1543 | −12% |

Where a shell is narrow, a measurement sees its thermal σ² and the static variance of its lengths added together. By kind, and split at any gap of over 0.2 Å, these are:

| Pair | Contacts in the primitive cell | Mean length (Å) | Static variance (Å²) | Thermal σ² at 20 K (Å²) | At 300 K | Range of lengths (Å) | Range of σ² at 300 K |
| --- | --- | --- | --- | --- | --- | --- | --- |
| Zn–Br | 24 | 2.426 | 0.0029 | 0.0024 | 0.0062 | 2.349 to 2.562 | 0.0039 to 0.0127 |
| La–Br from 2.91 Å | 31 | 3.063 | 0.0155 | 0.0028 | 0.0121 | 2.906 to 3.416 | 0.0067 to 0.0493 |
| La–Br from 3.73 Å | 1 | 3.734 | 0.0000 | 0.0131 | 0.1497 | 3.734 to 3.734 | 0.1497 to 0.1497 |
| Ce–Br from 2.91 Å | 12 | 2.967 | 0.0023 | 0.0024 | 0.0080 | 2.914 to 3.044 | 0.0070 to 0.0094 |
| Ce–Br from 3.27 Å | 4 | 3.282 | 0.0002 | 0.0041 | 0.0250 | 3.265 to 3.300 | 0.0190 to 0.0311 |
| Pb–Br | 44 | 3.113 | 0.0325 | 0.0035 | 0.0207 | 2.843 to 3.577 | 0.0083 to 0.0773 |

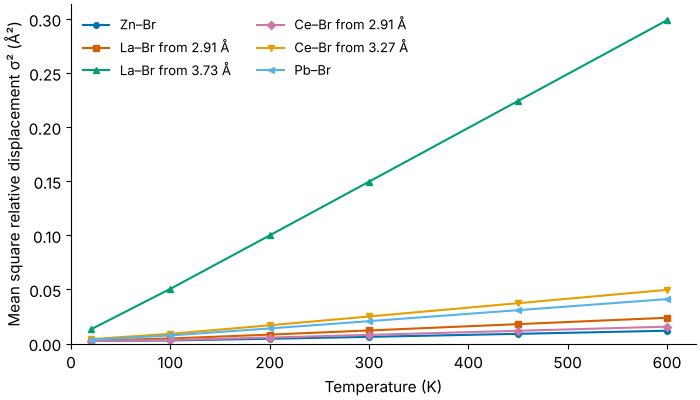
The mean σ² of each kind of near contact in S445. A stiff bond has a small value that rises slowly.

#### Pair distribution

Every pair within 13.5 Å adds a Gaussian of variance σ² at its distance. With ρᵢⱼ(r) the pairs of two elements per Å and per atom, each counted from both of its atoms, ρ the atoms per Å³ and w an element's weight, G(r) = Σ wᵢ·wⱼ·ρᵢⱼ(r)/(⟨w⟩²·r) − 4πr·ρ. Here ρ = 1/29.934. For X-rays w is taken as the atomic number, and for neutrons it is the natural element's scattering length in pymatgen's table. At 300 K, in 1/Å²:

| r (Å) | X-rays | neutrons |
| --- | --- | --- |
| 1.20 | −0.50 | −0.50 |
| 1.30 | −0.55 | −0.55 |
| 1.40 | −0.59 | −0.59 |
| 1.50 | −0.63 | −0.63 |
| 1.60 | −0.67 | −0.67 |
| 1.70 | −0.71 | −0.71 |
| 1.80 | −0.76 | −0.76 |
| 1.90 | −0.80 | −0.80 |
| 2.00 | −0.84 | −0.84 |
| 2.10 | −0.88 | −0.88 |
| 2.20 | −0.90 | −0.89 |
| 2.30 | −0.56 | −0.44 |
| 2.40 | −0.12 | 0.15 |
| 2.50 | −0.52 | −0.36 |
| 2.60 | −0.93 | −0.89 |
| 2.70 | −0.88 | −0.92 |
| 2.80 | −0.07 | −0.31 |
| 2.90 | 1.45 | 0.92 |
| 3.00 | 2.01 | 1.43 |
| 3.10 | 1.20 | 0.79 |
| 3.20 | 0.31 | 0.03 |
| 3.30 | −0.13 | −0.30 |
| 3.40 | −0.20 | −0.19 |
| 3.50 | 0.00 | 0.23 |
| 3.60 | 0.33 | 0.76 |
| 3.70 | 0.63 | 1.20 |
| 3.80 | 0.74 | 1.37 |
| 3.90 | 0.66 | 1.28 |
| 4.00 | 0.47 | 1.03 |
| 4.10 | 0.19 | 0.66 |
| 4.20 | −0.17 | 0.20 |
| 4.30 | −0.52 | −0.27 |
| 4.40 | −0.80 | −0.66 |
| 4.50 | −0.92 | −0.89 |
| 4.60 | −0.83 | −0.96 |
| 4.70 | −0.58 | −0.89 |
| 4.80 | −0.35 | −0.79 |
| 4.90 | −0.22 | −0.70 |
| 5.00 | −0.13 | −0.60 |
| 5.10 | −0.05 | −0.49 |
| 5.20 | 0.00 | −0.40 |
| 5.30 | 0.04 | −0.32 |
| 5.40 | 0.12 | −0.19 |
| 5.50 | 0.24 | 0.02 |
| 5.60 | 0.36 | 0.27 |
| 5.70 | 0.45 | 0.49 |
| 5.80 | 0.50 | 0.61 |
| 5.90 | 0.42 | 0.53 |
| 6.00 | 0.23 | 0.30 |
| 6.10 | 0.01 | 0.03 |
| 6.20 | −0.13 | −0.15 |
| 6.30 | −0.14 | −0.18 |
| 6.40 | −0.01 | −0.08 |
| 6.50 | 0.18 | 0.10 |
| 6.60 | 0.33 | 0.26 |
| 6.70 | 0.37 | 0.35 |
| 6.80 | 0.33 | 0.39 |
| 6.90 | 0.26 | 0.41 |
| 7.00 | 0.14 | 0.39 |
| 7.10 | −0.03 | 0.29 |
| 7.20 | −0.22 | 0.12 |
| 7.30 | −0.32 | 0.01 |
| 7.40 | −0.23 | 0.05 |
| 7.50 | −0.02 | 0.20 |
| 7.60 | 0.11 | 0.29 |
| 7.70 | 0.07 | 0.21 |
| 7.80 | −0.10 | −0.01 |
| 7.90 | −0.28 | −0.25 |
| 8.00 | −0.37 | −0.43 |

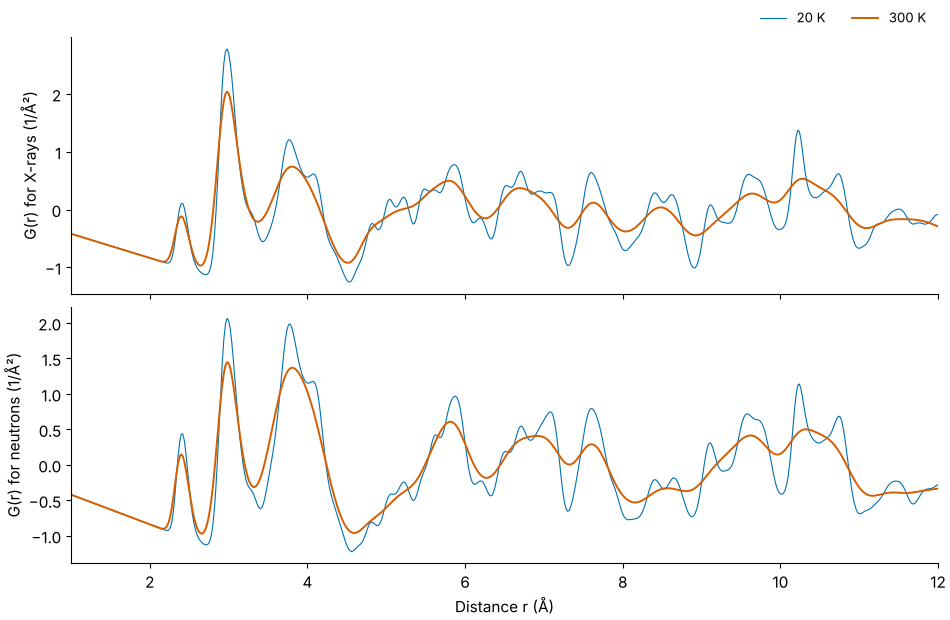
The reduced pair distribution function of S445 at 20 and 300 K, weighted for X-rays and for neutrons. The peaks' widths come from harmonic vibration alone, with no instrument's blur.

#### Kinetic energies and isotopes

An atom's kinetic energy K is half of its share of every mode's energy, and its mean force constant is its mass times its mean square angular frequency. K exceeds the classical 3kT/2 by an amount that, when hot, goes as the force constant over the mass, so among one element's sites the stiffest draws the heavy isotopes most. Modes too soft to count elsewhere are given their classical energy here. For a nominal isotope one unit heavier than the element's mean mass m, whether or not it has one, ln β = (K/kT − 3/2)/(m + 1), to first order in the mass. For the first site below at 300 K that is (40.863/25.852 − 1.5)/(65.38 + 1) = 1.21×10⁻³. Between two phases at equilibrium the difference of their 1000 ln β is the vibrational part of the fractionation, per thousand. In the heaviest elements the nucleus's size matters more.

| Element | Atoms | Nearest neighbour (Å) | K at 20 K (meV) | K at 300 K | K at 600 K | Force constant (N/m) | 1000 ln β at 300 K | At 600 K |
| --- | --- | --- | --- | --- | --- | --- | --- | --- |
| Zn | 1 | 2.372 | 14.011 | 40.863 | 78.612 | 110 | 1.21 | 0.31 |
| Zn | 1 | 2.350 | 13.504 | 40.731 | 78.545 | 103 | 1.14 | 0.29 |
| Zn | 1 | 2.370 | 13.755 | 40.822 | 78.592 | 108 | 1.19 | 0.30 |
| Zn | 1 | 2.390 | 13.651 | 40.733 | 78.545 | 103 | 1.14 | 0.29 |
| Zn | 1 | 2.349 | 13.828 | 40.834 | 78.598 | 108 | 1.20 | 0.30 |
| Zn | 1 | 2.349 | 13.520 | 40.801 | 78.582 | 107 | 1.18 | 0.30 |
| Br | 1 | 2.843 | 8.878 | 39.560 | 77.949 | 50 | 0.37 | 0.09 |
| Br | 1 | 2.390 | 9.987 | 39.855 | 78.099 | 69 | 0.51 | 0.13 |
| Br | 1 | 2.449 | 10.288 | 39.890 | 78.117 | 71 | 0.53 | 0.13 |
| Br | 1 | 2.993 | 8.500 | 39.482 | 77.909 | 45 | 0.34 | 0.08 |
| Br | 1 | 2.446 | 10.262 | 39.901 | 78.122 | 72 | 0.54 | 0.14 |
| Br | 1 | 2.451 | 9.669 | 39.751 | 78.046 | 62 | 0.47 | 0.12 |
| Br | 1 | 2.899 | 8.974 | 39.599 | 77.969 | 52 | 0.39 | 0.10 |
| Br | 1 | 2.431 | 10.683 | 40.022 | 78.184 | 80 | 0.59 | 0.15 |
| Br | 1 | 3.029 | 10.353 | 39.779 | 78.059 | 64 | 0.48 | 0.12 |
| Br | 1 | 3.044 | 10.524 | 39.809 | 78.074 | 66 | 0.49 | 0.12 |
| Br | 1 | 2.448 | 10.598 | 39.987 | 78.166 | 77 | 0.58 | 0.15 |
| Br | 1 | 2.397 | 10.066 | 39.861 | 78.102 | 69 | 0.52 | 0.13 |
| Br | 1 | 2.404 | 10.399 | 39.927 | 78.135 | 74 | 0.55 | 0.14 |
| Br | 1 | 2.914 | 8.844 | 39.591 | 77.965 | 52 | 0.39 | 0.10 |
| Br | 1 | 2.906 | 8.860 | 39.547 | 77.942 | 49 | 0.37 | 0.09 |
| Br | 1 | 2.443 | 9.791 | 39.765 | 78.053 | 63 | 0.47 | 0.12 |
| Br | 1 | 2.377 | 9.942 | 39.891 | 78.118 | 71 | 0.53 | 0.13 |
| Br | 1 | 2.913 | 8.533 | 39.496 | 77.917 | 46 | 0.34 | 0.09 |
| Br | 1 | 2.372 | 10.132 | 39.936 | 78.141 | 74 | 0.55 | 0.14 |
| Br | 1 | 2.939 | 9.687 | 39.705 | 78.022 | 59 | 0.44 | 0.11 |
| Br | 1 | 2.928 | 9.273 | 39.650 | 77.994 | 56 | 0.42 | 0.10 |
| Br | 1 | 2.427 | 10.345 | 39.933 | 78.138 | 74 | 0.55 | 0.14 |
| Br | 1 | 3.040 | 9.437 | 39.615 | 77.976 | 53 | 0.40 | 0.10 |
| Br | 1 | 2.974 | 10.132 | 39.755 | 78.047 | 62 | 0.47 | 0.12 |
| Br | 1 | 2.413 | 10.253 | 39.906 | 78.125 | 72 | 0.54 | 0.14 |
| Br | 1 | 2.398 | 10.056 | 39.863 | 78.103 | 70 | 0.52 | 0.13 |
| Br | 1 | 2.926 | 9.519 | 39.669 | 78.004 | 57 | 0.43 | 0.11 |
| Br | 1 | 2.943 | 9.141 | 39.636 | 77.987 | 55 | 0.41 | 0.10 |
| Br | 1 | 2.951 | 8.707 | 39.530 | 77.934 | 48 | 0.36 | 0.09 |
| Br | 1 | 2.906 | 9.320 | 39.653 | 77.996 | 56 | 0.42 | 0.11 |
| Br | 1 | 2.350 | 9.859 | 39.901 | 78.123 | 72 | 0.54 | 0.14 |
| Br | 1 | 2.937 | 8.835 | 39.524 | 77.931 | 48 | 0.36 | 0.09 |
| Br | 1 | 2.370 | 10.020 | 39.921 | 78.134 | 73 | 0.55 | 0.14 |
| Br | 1 | 2.920 | 9.506 | 39.679 | 78.009 | 57 | 0.43 | 0.11 |
| Br | 1 | 2.949 | 9.233 | 39.651 | 77.995 | 56 | 0.42 | 0.11 |
| Br | 1 | 2.349 | 9.904 | 39.902 | 78.124 | 72 | 0.54 | 0.14 |
| Br | 1 | 3.032 | 10.980 | 39.900 | 78.120 | 72 | 0.54 | 0.13 |
| Br | 1 | 2.996 | 9.831 | 39.680 | 78.009 | 58 | 0.43 | 0.11 |
| Br | 1 | 2.349 | 10.259 | 39.974 | 78.161 | 77 | 0.57 | 0.14 |
| Br | 1 | 2.847 | 9.208 | 39.635 | 77.987 | 55 | 0.41 | 0.10 |
| Br | 1 | 2.957 | 9.372 | 39.660 | 78.000 | 56 | 0.42 | 0.11 |
| Br | 1 | 2.937 | 9.227 | 39.648 | 77.993 | 56 | 0.42 | 0.10 |
| La | 1 | 2.949 | 9.965 | 39.795 | 78.068 | 113 | 0.28 | 0.07 |
| La | 1 | 2.933 | 10.185 | 39.824 | 78.082 | 116 | 0.29 | 0.07 |
| La | 1 | 2.965 | 9.985 | 39.789 | 78.065 | 112 | 0.28 | 0.07 |
| La | 1 | 2.906 | 9.808 | 39.780 | 78.060 | 111 | 0.28 | 0.07 |
| Ce | 1 | 2.914 | 10.108 | 39.823 | 78.082 | 117 | 0.29 | 0.07 |
| Ce | 1 | 2.926 | 10.099 | 39.820 | 78.081 | 117 | 0.29 | 0.07 |
| Pb | 1 | 2.899 | 5.660 | 39.096 | 77.716 | 53 | 0.06 | 0.01 |
| Pb | 1 | 2.843 | 5.688 | 39.106 | 77.721 | 54 | 0.06 | 0.02 |
| Pb | 1 | 2.847 | 5.734 | 39.112 | 77.724 | 55 | 0.06 | 0.02 |
| Pb | 1 | 2.899 | 6.026 | 39.149 | 77.742 | 61 | 0.07 | 0.02 |
| Pb | 1 | 2.877 | 6.115 | 39.160 | 77.748 | 63 | 0.07 | 0.02 |
| Pb | 1 | 2.885 | 5.961 | 39.141 | 77.738 | 60 | 0.07 | 0.02 |

### Limits

As a test, six supercells were drawn from the harmonic phonons' own distribution of displacements, with zero-point motion. This is the rms force that the harmonic constants miss in them, as a share of the whole, at the first of 100, 300 and 600 K where it passes 40%. A large share need not shift an element's mean frequency much.

| T (K) | All atoms of S445 | Zn | Br | La | Ce | Pb |
| --- | --- | --- | --- | --- | --- | --- |
| 600 | 47% | 43% | 45% | 47% | 37% | 59% |

The motion is harmonic, so the peaks are symmetric. These values have no error bar of their own. With the force constants interpolated between the supercell's own wave vectors, S445 has imaginary modes down to 0.10i THz, which are left out of any sum that meets them. At q = (0, 0, 1/5) in the conventional cell's reciprocal axes, interpolation gives 0.10i THz, and a supercell that holds that wave vector gives 0.17 THz. So that mode is an artefact of the interpolation. The potential has no spins, so magnetic order, its heat capacity and its coupling to the lattice are left out. In S445 47% of the rms force at 600 K isn't harmonic, so its values at that temperature and above are rough. No separate long-range electric term is added to the phonons, so the splitting of longitudinal from transverse optical modes is missing at Γ and rough near it. The La–Br shell has no clear end, as the next distance after 3.734 Å is 4.087 Å. The Pb–Br shell has no clear end, as the next distance after 3.577 Å is 3.746 Å.
